# Simulated properties of Ga2Sb5F21, polymorph S3

The nominal charges in Ga2Sb5F21 are Ga +3, Sb +3 and F -1. A structure search gave the polymorphs and their orderings their names. “The learned potential” is the interatomic potential of that search. Our DFT code, like VASP, is a plane-wave DFT code. These logs supplement a report on the compound, whose other calculations supply the inputs that aren't derived here.

S3, an ordered state, as relaxed in r²SCAN+rVV10 with no U, in fractional coordinates:
P1; a 4.781, b 7.297, c 11.842, α 85.2, β 89.5, γ 88.4
Ga 0.036 0.581 0.555
Ga 0.124 0.830 0.733
Sb 0.841 0.960 0.028
Sb 0.334 0.473 0.980
Sb 0.597 0.921 0.340
Sb 0.076 0.413 0.277
Sb 0.614 0.220 0.667
F 0.597 0.045 0.170
F 0.341 0.580 0.201
F 0.125 0.297 0.118
F 0.513 0.816 0.014
F 0.397 0.003 0.755
F 0.865 0.649 0.694
F 0.300 0.750 0.599
F 0.621 0.164 0.955
F 0.401 0.258 0.319
F 0.905 0.907 0.854
F 0.118 0.322 0.890
F 0.991 0.615 0.011
F 0.770 0.407 0.526
F 0.237 0.547 0.421
F 0.814 0.767 0.476
F 0.472 0.112 0.538
F 0.228 0.383 0.639
F 0.931 0.018 0.640
F 0.846 0.757 0.256
F 0.325 0.650 0.825
F 0.916 0.075 0.351
Ga has 6 F at 1.87–1.93 Å; Sb has 4 or 5 F at 1.91–2.23 Å.
By those neighbours, the Ga polyhedra share edges with one another and form isolated groups; the Sb polyhedra share corners with one another and form isolated groups. All the bonds between cations and anions together form a three-dimensional network.

A calculation below may use another cell or other axes, or relax the structure again.

## Charges and bonding of Ga2Sb5F21 in polymorph S3

It is one ordered structure, in space group P1.

Bader's analysis divides space at the surfaces across which the electron density has no gradient, so that each nucleus has a basin. The basins were found in the density of all electrons, rebuilt from the projector-augmented waves, with the weights of Yu and Trinkle in critic2. The smooth valence density was then added up in them, since a grid can't resolve the cusps at the nuclei.

The cell has 28 atoms, and these vectors in Å, which fix the axes x, y and z and all fractional coordinates: a₁ = (4.7806, -0.0023, -0.0408); a₂ = (0.2133, 7.2938, -0.0314); a₃ = (0.2048, 1.0405, 11.7943). The density is that of r²SCAN+rVV10 in VASP at 600 eV, on a 5×3×2 mesh of k-points, and is tabulated on a grid of 80×128×200 points.

```
       N       E                     dE             d eps       ncg     rms          rms(c)
DAV:   1    -0.280356033113E+03   -0.28036E+03   -0.61367E+00  9304   0.441E+01    0.381E+00
DAV:   2    -0.280128402021E+03    0.22763E+00   -0.14703E+00  9144   0.250E+01    0.127E+00
DAV:   3    -0.280134496753E+03   -0.60947E-02   -0.38265E-01  9320   0.831E+00    0.110E+00
DAV:   4    -0.280139330610E+03   -0.48339E-02   -0.65673E-02  9312   0.252E+00    0.114E+00
DAV:   5    -0.280141042241E+03   -0.17116E-02   -0.18059E-02  9592   0.962E-01    0.138E+00
DAV:   6    -0.280141335380E+03   -0.29314E-03   -0.76959E-03  8528   0.993E-01    0.169E+00
DAV:   7    -0.280143196736E+03   -0.18614E-02   -0.13092E-02  8944   0.271E+00    0.306E+00
DAV:   8    -0.280141148177E+03    0.20486E-02   -0.26752E-02  9168   0.224E+00    0.558E+00
DAV:   9    -0.280144403461E+03   -0.32553E-02   -0.22302E-02  8408   0.235E+00    0.285E+00
DAV:  10    -0.280137663471E+03    0.67400E-02   -0.57726E-02  8720   0.352E+00    0.589E-01
DAV:  11    -0.280139848038E+03   -0.21846E-02   -0.16120E-02  9296   0.103E+00    0.281E-01
DAV:  12    -0.280140667076E+03   -0.81904E-03   -0.17585E-03  8368   0.460E-01    0.299E-01
DAV:  13    -0.280141230112E+03   -0.56304E-03   -0.80944E-04  8288   0.492E-01    0.646E-01
DAV:  14    -0.280140396148E+03    0.83396E-03   -0.70716E-04  8040   0.382E-01    0.171E-01
DAV:  15    -0.280139623319E+03    0.77283E-03   -0.77889E-04  7504   0.359E-01    0.182E-01
DAV:  16    -0.280139532399E+03    0.90920E-04   -0.43564E-04  8416   0.137E-01    0.208E-01
DAV:  17    -0.280139628538E+03   -0.96139E-04   -0.11353E-04  6608   0.118E-01    0.145E-01
DAV:  18    -0.280139848716E+03   -0.22018E-03   -0.16045E-04  7096   0.268E-01    0.433E-02
DAV:  19    -0.280139872028E+03   -0.23312E-04   -0.67370E-05  6184   0.764E-02    0.254E-02
DAV:  20    -0.280139878191E+03   -0.61635E-05   -0.17209E-05  4208   0.634E-02
   1 F= -.28013988E+03 E0= -.28013988E+03  d E =-.560989E-22
```

This is critic2's table, with the atoms in order of atomic number. Volumes are in bohr³, each of 0.14818 Å³. The last column has the valence electrons in each basin, and the columns cp, ncp and mult, which label the sites, aren't used. Nor are Pop and Lap, the sums of the whole density and its Laplacian, which the cusps spoil.

```
* Integrated atomic properties
# Integrable properties 1 to 4
# Id   cp   ncp   Name  Z   mult     Volume            Pop             Lap          electrons
  1    1    1      F    9   --   9.78167462E+01  9.79547698E+00 -5.61905974E-02  7.76555312E+00
  2    2    2      F    9   --   1.02060559E+02  9.72355428E+00 -3.34949812E-01  7.73768683E+00
  3    3    3      F    9   --   1.00022427E+02  9.77943400E+00 -2.16081902E-02  7.77466761E+00
  4    4    4      F    9   --   9.84165490E+01  9.74013086E+00  1.00782816E-01  7.73455628E+00
  5    5    5      F    9   --   9.22232018E+01  9.75200152E+00  4.34588578E-02  7.75014534E+00
  6    6    6      F    9   --   9.86923294E+01  9.78635624E+00 -1.99772713E-02  7.74087196E+00
  7    7    7      F    9   --   9.12068998E+01  9.87823695E+00 -8.50535454E-02  7.73316625E+00
  8    8    8      F    9   --   9.91953066E+01  9.78279519E+00  1.17856948E-01  7.74424112E+00
  9    9    9      F    9   --   9.52720311E+01  9.85605730E+00 -1.83577610E-01  7.73373958E+00
  10   10   10     F    9   --   9.21834246E+01  9.74392471E+00 -1.94305607E-01  7.76014036E+00
  11   11   11     F    9   --   1.10524189E+02  9.71542361E+00  1.18297933E-02  7.72764035E+00
  12   12   12     F    9   --   9.82446281E+01  9.75241485E+00  6.98975345E-02  7.75139297E+00
  13   13   13     F    9   --   9.71400452E+01  9.75405443E+00  3.35849294E-02  7.75359091E+00
  14   14   14     F    9   --   9.46695346E+01  9.83268193E+00 -1.99949997E-02  7.75679427E+00
  15   15   15     F    9   --   9.15716346E+01  9.83151176E+00  7.39060031E-02  7.76017315E+00
  16   16   16     F    9   --   9.87096726E+01  9.68451252E+00  3.64284482E-02  7.71224982E+00
  17   17   17     F    9   --   9.34029156E+01  9.84451103E+00  4.94883943E-02  7.76788350E+00
  18   18   18     F    9   --   9.22133626E+01  9.72851883E+00  1.32983769E-01  7.75081082E+00
  19   19   19     F    9   --   1.00622549E+02  9.75434139E+00 -2.89246734E-02  7.75983526E+00
  20   20   20     F    9   --   9.65889136E+01  9.90517942E+00 -1.60860268E-03  7.75490457E+00
  21   21   21     F    9   --   1.05231249E+02  9.71850126E+00 -4.77131606E-02  7.73589512E+00
  22   22   22     Ga   31  --   4.42729472E+01  2.86878312E+01 -3.08452443E-02  1.08165409E+01
  23   23   23     Ga   31  --   4.44873269E+01  2.85825020E+01  2.76968382E-03  1.08042647E+01
  24   24   24     Sb   51  --   1.29794013E+02  4.72499732E+01  7.67431361E-02  1.27411472E+01
  25   25   25     Sb   51  --   1.27276317E+02  4.71483164E+01  3.17599614E-01  1.27405959E+01
  26   26   26     Sb   51  --   1.29544598E+02  4.94813317E+01  8.68156025E-03  1.27255044E+01
  27   27   27     Sb   51  --   1.28575397E+02  4.73004504E+01  4.71106280E-02  1.27477811E+01
  28   28   28     Sb   51  --   1.26754664E+02  4.72683580E+01 -9.83728021E-02  1.27182286E+01
------------------------------------------------------------------------------------------------
  Sum                            2.77671343E+03  5.01078382E+02  2.09413042E-12  2.48000002E+02
```

critic2 took 7.1 s, reading the grids included, with 16 threads (AMD EPYC).

The basins hold 248.000 of the cell's 248 valence electrons, and fill 411.47 of its 411.47 Å³. An atom's charge is the valence count that the calculation gives it, less the electrons N in its basin. Its radius is that of a sphere of the basin's volume.

| Site | Atoms | Fractional position | Valence | N | Charge (e) | Volume (Å³) | Radius (Å) |
| --- | --- | --- | --- | --- | --- | --- | --- |
| Ga1 | 1 | 0.036 0.581 0.555 | 13 | 10.816 | +2.184 | 6.56 | 1.16 |
| Ga2 | 1 | 0.124 0.830 0.733 | 13 | 10.804 | +2.196 | 6.59 | 1.16 |
| Sb1 | 1 | 0.841 0.960 0.028 | 15 | 12.741 | +2.259 | 19.23 | 1.66 |
| Sb2 | 1 | 0.334 0.473 0.980 | 15 | 12.741 | +2.259 | 18.86 | 1.65 |
| Sb3 | 1 | 0.597 0.921 0.340 | 15 | 12.726 | +2.274 | 19.20 | 1.66 |
| Sb4 | 1 | 0.076 0.413 0.277 | 15 | 12.748 | +2.252 | 19.05 | 1.66 |
| Sb5 | 1 | 0.614 0.220 0.667 | 15 | 12.718 | +2.282 | 18.78 | 1.65 |
| F1 | 1 | 0.597 0.045 0.170 | 7 | 7.766 | -0.766 | 14.49 | 1.51 |
| F2 | 1 | 0.341 0.580 0.201 | 7 | 7.738 | -0.738 | 15.12 | 1.53 |
| F3 | 1 | 0.125 0.297 0.118 | 7 | 7.775 | -0.775 | 14.82 | 1.52 |
| F4 | 1 | 0.513 0.816 0.014 | 7 | 7.735 | -0.735 | 14.58 | 1.52 |
| F5 | 1 | 0.397 0.003 0.755 | 7 | 7.750 | -0.750 | 13.67 | 1.48 |
| F6 | 1 | 0.865 0.649 0.694 | 7 | 7.741 | -0.741 | 14.62 | 1.52 |
| F7 | 1 | 0.300 0.750 0.599 | 7 | 7.733 | -0.733 | 13.52 | 1.48 |
| F8 | 1 | 0.621 0.164 0.955 | 7 | 7.744 | -0.744 | 14.70 | 1.52 |
| F9 | 1 | 0.401 0.258 0.319 | 7 | 7.734 | -0.734 | 14.12 | 1.50 |
| F10 | 1 | 0.905 0.907 0.854 | 7 | 7.760 | -0.760 | 13.66 | 1.48 |
| F11 | 1 | 0.118 0.322 0.890 | 7 | 7.728 | -0.728 | 16.38 | 1.58 |
| F12 | 1 | 0.991 0.615 0.011 | 7 | 7.751 | -0.751 | 14.56 | 1.51 |
| F13 | 1 | 0.770 0.407 0.526 | 7 | 7.754 | -0.754 | 14.39 | 1.51 |
| F14 | 1 | 0.237 0.547 0.421 | 7 | 7.757 | -0.757 | 14.03 | 1.50 |
| F15 | 1 | 0.814 0.767 0.476 | 7 | 7.760 | -0.760 | 13.57 | 1.48 |
| F16 | 1 | 0.472 0.112 0.538 | 7 | 7.712 | -0.712 | 14.63 | 1.52 |
| F17 | 1 | 0.228 0.383 0.639 | 7 | 7.768 | -0.768 | 13.84 | 1.49 |
| F18 | 1 | 0.931 0.018 0.640 | 7 | 7.751 | -0.751 | 13.66 | 1.48 |
| F19 | 1 | 0.846 0.757 0.256 | 7 | 7.760 | -0.760 | 14.91 | 1.53 |
| F20 | 1 | 0.325 0.650 0.825 | 7 | 7.755 | -0.755 | 14.31 | 1.51 |
| F21 | 1 | 0.916 0.075 0.351 | 7 | 7.736 | -0.736 | 15.59 | 1.55 |

For an error bar the charges were found again in r²SCAN with lighter settings: 500 eV, a 2×2×1 mesh, a grid of 72×108×180 points and no rVV10.

```
* Integrated atomic properties
# Integrable properties 1 to 4
# Id   cp   ncp   Name  Z   mult     Volume            Pop             Lap          electrons
  1    1    1      F    9   --   9.76488870E+01  9.78837969E+00  2.44443340E-02  7.76825778E+00
  2    2    2      F    9   --   1.02023404E+02  9.68489003E+00  1.28897606E-03  7.73806090E+00
  3    3    3      F    9   --   9.99158567E+01  9.93606215E+00  9.93849434E-03  7.77596685E+00
  4    4    4      F    9   --   9.83688514E+01  9.73707719E+00  1.00263795E-01  7.73438322E+00
  5    5    5      F    9   --   9.21953698E+01  9.72231133E+00  2.55766720E-03  7.75050272E+00
  6    6    6      F    9   --   9.87264835E+01  9.80907068E+00  2.01547615E-01  7.74129738E+00
  7    7    7      F    9   --   9.13207103E+01  9.74913626E+00 -6.83347251E-03  7.73342724E+00
  8    8    8      F    9   --   9.91488069E+01  9.73542063E+00 -1.46396071E-01  7.74418236E+00
  9    9    9      F    9   --   9.57290043E+01  9.72849102E+00  8.44373716E-02  7.73464639E+00
  10   10   10     F    9   --   9.22061878E+01  9.78362255E+00 -8.83950316E-01  7.76141457E+00
  11   11   11     F    9   --   1.10578558E+02  9.71365577E+00 -2.79093195E-02  7.72887101E+00
  12   12   12     F    9   --   9.84728757E+01  9.70475701E+00  2.90704668E-02  7.75221712E+00
  13   13   13     F    9   --   9.70877779E+01  9.71521302E+00 -3.63499788E-02  7.75343475E+00
  14   14   14     F    9   --   9.47085907E+01  9.91583179E+00 -4.43602793E-02  7.75768963E+00
  15   15   15     F    9   --   9.14375424E+01  9.71377719E+00  7.69833097E-03  7.76036646E+00
  16   16   16     F    9   --   9.87032998E+01  9.94013521E+00 -1.96027681E-01  7.71311519E+00
  17   17   17     F    9   --   9.32504184E+01  9.73325487E+00 -2.81488297E-02  7.76780009E+00
  18   18   18     F    9   --   9.21403122E+01  9.93974088E+00  3.27135543E-01  7.75145447E+00
  19   19   19     F    9   --   1.00390482E+02  9.81412743E+00 -5.60089208E-02  7.75882655E+00
  20   20   20     F    9   --   9.66046089E+01  9.69960390E+00  3.54371828E-02  7.75536354E+00
  21   21   21     F    9   --   1.05194384E+02  9.87329047E+00 -7.15426870E-02  7.73541033E+00
  22   22   22     Ga   31  --   4.43677686E+01  2.78122749E+01 -5.64692399E-02  1.08178823E+01
  23   23   23     Ga   31  --   4.45691015E+01  2.92572097E+01 -4.98947071E-02  1.08052964E+01
  24   24   24     Sb   51  --   1.29853875E+02  4.70164723E+01  6.23493448E-01  1.27385961E+01
  25   25   25     Sb   51  --   1.27253497E+02  4.75665610E+01 -1.25139490E-01  1.27387057E+01
  26   26   26     Sb   51  --   1.29902488E+02  4.73002714E+01  1.68981877E-01  1.27236384E+01
  27   27   27     Sb   51  --   1.28454158E+02  4.69211680E+01 -5.11799971E-02  1.27455440E+01
  28   28   28     Sb   51  --   1.26460132E+02  4.95619282E+01  1.63915888E-01  1.27136473E+01
------------------------------------------------------------------------------------------------
  Sum                            2.77671343E+03  5.00873735E+02  5.51947377E-13  2.47999999E+02
```

critic2 took 2.9 s, reading the grids included, with 16 threads (AMD EPYC).

Then they were found with those settings in the hybrid HSE06.

```
       N       E                     dE             d eps       ncg     rms          rms(c)
DAV:   1    -0.168879817876E+03   -0.16888E+03   -0.35769E+00  2190   0.140E+01    0.108E+00
DAV:   2    -0.168937208274E+03   -0.57390E-01   -0.42630E-01  2295   0.516E+00    0.157E+00
DAV:   3    -0.168940016675E+03   -0.28084E-02   -0.24479E-02  2025   0.107E+00    0.145E+00
DAV:   4    -0.168940155089E+03   -0.13841E-03   -0.27626E-03  1365   0.410E-01    0.118E+00
DAV:   5    -0.168940301318E+03   -0.14623E-03   -0.96428E-04  1170   0.389E-01    0.913E-01
DAV:   6    -0.168940471200E+03   -0.16988E-03   -0.75660E-04   885   0.366E-01    0.692E-01
DAV:   7    -0.168940589272E+03   -0.11807E-03   -0.39355E-04   825   0.403E-01    0.522E-01
DAV:   8    -0.168940687144E+03   -0.97872E-04   -0.44260E-04   825   0.349E-01    0.394E-01
DAV:   9    -0.168940760807E+03   -0.73663E-04   -0.33130E-04   780   0.378E-01    0.298E-01
DAV:  10    -0.168940817979E+03   -0.57171E-04   -0.30484E-04   780   0.327E-01    0.226E-01
DAV:  11    -0.168940865533E+03   -0.47555E-04   -0.28317E-04   780   0.335E-01    0.173E-01
DAV:  12    -0.168940902613E+03   -0.37080E-04   -0.24221E-04   780   0.300E-01    0.132E-01
DAV:  13    -0.168940936990E+03   -0.34377E-04   -0.24997E-04   825   0.286E-01    0.103E-01
DAV:  14    -0.168940962616E+03   -0.25626E-04   -0.18795E-04   780   0.263E-01
   1 F= -.16894096E+03 E0= -.16894096E+03  d E =-.685018E-29
```

```
* Integrated atomic properties
# Integrable properties 1 to 4
# Id   cp   ncp   Name  Z   mult     Volume            Pop             Lap          electrons
  1    1    1      F    9   --   9.80061654E+01  9.80036253E+00  1.82899379E-02  7.78014743E+00
  2    2    2      F    9   --   1.02390838E+02  9.69490485E+00  2.23316543E-02  7.74793051E+00
  3    3    3      F    9   --   1.00421840E+02  9.94991913E+00  1.24824260E-02  7.78986900E+00
  4    4    4      F    9   --   9.85894720E+01  9.74633856E+00  7.61103810E-02  7.74352342E+00
  5    5    5      F    9   --   9.23983962E+01  9.73082854E+00 -1.07669275E-02  7.75871902E+00
  6    6    6      F    9   --   9.90857438E+01  9.81705031E+00  2.10769844E-01  7.74907566E+00
  7    7    7      F    9   --   9.15214533E+01  9.75668510E+00  7.78131542E-03  7.74067529E+00
  8    8    8      F    9   --   9.94485270E+01  9.74566769E+00  2.74186326E-02  7.75431250E+00
  9    9    9      F    9   --   9.58861003E+01  9.73780859E+00  1.05608314E-01  7.74374649E+00
  10   10   10     F    9   --   9.23837033E+01  9.79203096E+00 -8.70699516E-01  7.76973683E+00
  11   11   11     F    9   --   1.10961346E+02  9.72282086E+00 -2.73344600E-02  7.73785992E+00
  12   12   12     F    9   --   9.88102207E+01  9.71472857E+00  3.02167639E-02  7.76216734E+00
  13   13   13     F    9   --   9.74528596E+01  9.72628041E+00 -5.33647418E-02  7.76411520E+00
  14   14   14     F    9   --   9.50374682E+01  9.92594174E+00 -4.32996326E-02  7.76772277E+00
  15   15   15     F    9   --   9.15581089E+01  9.72184886E+00  9.48418801E-03  7.76823184E+00
  16   16   16     F    9   --   9.89176764E+01  9.94756152E+00 -2.13064372E-01  7.72007876E+00
  17   17   17     F    9   --   9.34873869E+01  9.74278061E+00 -4.36752753E-02  7.77700158E+00
  18   18   18     F    9   --   9.23705584E+01  9.94885179E+00  3.48777885E-01  7.76025245E+00
  19   19   19     F    9   --   1.00787195E+02  9.82535257E+00 -5.64757120E-02  7.76998026E+00
  20   20   20     F    9   --   9.68505822E+01  9.70806238E+00  4.07151439E-02  7.76373661E+00
  21   21   21     F    9   --   1.05586358E+02  9.88321522E+00 -5.81022813E-02  7.74517036E+00
  22   22   22     Ga   31  --   4.38666508E+01  2.77930096E+01 -5.13451192E-02  1.07987828E+01
  23   23   23     Ga   31  --   4.40647563E+01  2.92380581E+01 -4.77560105E-02  1.07863849E+01
  24   24   24     Sb   51  --   1.28872913E+02  4.69838445E+01  6.32068428E-01  1.27068911E+01
  25   25   25     Sb   51  --   1.26223790E+02  4.75336598E+01 -1.35058005E-01  1.27067278E+01
  26   26   26     Sb   51  --   1.28882128E+02  4.72686228E+01  1.42488582E-01  1.26927819E+01
  27   27   27     Sb   51  --   1.27407919E+02  4.68880066E+01 -5.31180442E-02  1.27132074E+01
  28   28   28     Sb   51  --   1.25443275E+02  4.95291890E+01 -2.04833992E-02  1.26811694E+01
------------------------------------------------------------------------------------------------
  Sum                            2.77671343E+03  5.00873431E+02 -8.11968201E-12  2.47999999E+02
```

The error bar is the root of the sum of the squares of the two changes in each element's mean. It covers the settings and the choice between these two functionals, and not the choice of how to divide space.

| Element | First run (e) | Lighter settings (e) | HSE06 (e) | ± |
| --- | --- | --- | --- | --- |
| Ga | +2.190 | +2.188 | +2.207 | 0.019 |
| Sb | +2.265 | +2.268 | +2.300 | 0.032 |
| F | -0.748 | -0.748 | -0.758 | 0.009 |

Hirshfeld's rule divides space otherwise. It shares the density at each point among the atoms in proportion to their free, neutral densities, and usually gives smaller charges. Here it was applied to the smooth valence density of the first run.

```
* Integrated atomic properties
# Integrable properties 1 to 4
# Id   cp   ncp   Name  Z   mult     Volume            Pop             Lap          electrons
  1    1    1      F    9   --   6.70682119E+01  9.24741831E+00 -2.20924369E+00  7.21403025E+00
  2    2    2      F    9   --   7.19996086E+01  9.22083334E+00 -1.95611645E+00  7.23097902E+00
  3    3    3      F    9   --   6.71302353E+01  9.22620743E+00 -2.23153403E+00  7.21846991E+00
  4    4    4      F    9   --   6.92874122E+01  9.22849195E+00 -2.01952033E+00  7.21867652E+00
  5    5    5      F    9   --   6.40096671E+01  9.19480792E+00 -2.19575069E+00  7.18844830E+00
  6    6    6      F    9   --   6.90817557E+01  9.25409303E+00 -2.01406611E+00  7.20453621E+00
  7    7    7      F    9   --   6.51112017E+01  9.34426377E+00 -2.02381139E+00  7.19483078E+00
  8    8    8      F    9   --   6.92235786E+01  9.26673567E+00 -2.05254345E+00  7.22407764E+00
  9    9    9      F    9   --   6.77705767E+01  9.34156458E+00 -2.05401308E+00  7.21500526E+00
  10   10   10     F    9   --   6.28470569E+01  9.18781163E+00 -2.20931538E+00  7.19972105E+00
  11   11   11     F    9   --   7.79299295E+01  9.23378490E+00 -1.81973741E+00  7.24179978E+00
  12   12   12     F    9   --   6.75545253E+01  9.22539823E+00 -2.10493608E+00  7.22045536E+00
  13   13   13     F    9   --   6.64869973E+01  9.20502748E+00 -2.14571352E+00  7.20068806E+00
  14   14   14     F    9   --   6.50661433E+01  9.28073463E+00 -2.16485232E+00  7.20085819E+00
  15   15   15     F    9   --   6.34666303E+01  9.28317620E+00 -2.19002330E+00  7.20762821E+00
  16   16   16     F    9   --   7.16284295E+01  9.19165859E+00 -1.90998027E+00  7.21495342E+00
  17   17   17     F    9   --   6.36768492E+01  9.29163983E+00 -2.21541790E+00  7.21122763E+00
  18   18   18     F    9   --   6.45314415E+01  9.17776149E+00 -2.17624813E+00  7.19592628E+00
  19   19   19     F    9   --   6.85365094E+01  9.23029709E+00 -2.09155055E+00  7.23220646E+00
  20   20   20     F    9   --   6.61180686E+01  9.35776794E+00 -2.17615828E+00  7.20335072E+00
  21   21   21     F    9   --   7.23234906E+01  9.19949984E+00 -2.04305261E+00  7.21264516E+00
  22   22   22     Ga   31  --   1.28893167E+02  3.03567815E+01  6.22639817E+00  1.24985260E+01
  23   23   23     Ga   31  --   1.31517704E+02  3.02462068E+01  6.32874545E+00  1.24811853E+01
  24   24   24     Sb   51  --   2.21099102E+02  4.88197890E+01  6.29469279E+00  1.43227593E+01
  25   25   25     Sb   51  --   2.19720100E+02  4.87244477E+01  6.30724643E+00  1.43281512E+01
  26   26   26     Sb   51  --   2.21444014E+02  5.10448194E+01  6.27328946E+00  1.43006226E+01
  27   27   27     Sb   51  --   2.19820613E+02  4.88660639E+01  6.23512874E+00  1.43250373E+01
  28   28   28     Sb   51  --   2.13370411E+02  4.88312996E+01  6.33808393E+00  1.42932061E+01
------------------------------------------------------------------------------------------------
  Sum                            2.77671343E+03  5.01078382E+02  2.14198437E-10  2.48000002E+02
```

critic2 took 15.1 s, reading the grids included, with 16 threads (AMD EPYC).

| Element | Valence | Mean N | Hirshfeld charge (e) | Bader charge (e) |
| --- | --- | --- | --- | --- |
| Ga | 13 | 12.490 | +0.510 | +2.190 |
| Sb | 15 | 14.314 | +0.686 | +2.265 |
| F | 7 | 7.212 | -0.212 | -0.748 |

The nominal charges are oxidation states that were assumed with the composition, and not calculated, so they need not be this structure's. Against them the mean Bader charges are Ga +2.19 for +3 (73%), Sb +2.27 for +3 (76%) and F -0.75 for -1 (75%).

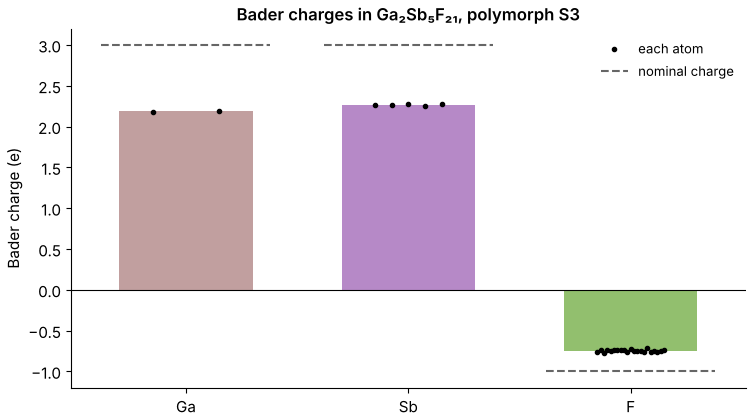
The Bader charge of each atom (dots) and each element's mean (bars), with the assumed nominal charges (dashed).

Neighbours are pairs with no third atom in the sphere that they span, and within 1.2 times either atom's nearest distance, with each distance scaled by the two covalent radii. A contact with under a fifth of the density of the densest one between the same elements is left out, as is one whose line dips twice. Along each pair's straight line the density of all electrons was interpolated, and its least value found. That lies close to the bond critical point of an unbent bond. It is low where closed shells touch, and higher where electrons are shared. Its place divides the distance into two radii.

| Pair | Distance (Å) | In the cell | Least density (e/Å³) | First radius (Å) | Second radius (Å) |
| --- | --- | --- | --- | --- | --- |
| Ga2–F10 | 1.872 | 1 | 0.669 | 0.92 | 0.95 |
| Ga1–F14 | 1.876 | 1 | 0.673 | 0.90 | 0.98 |
| Ga2–F5 | 1.876 | 1 | 0.664 | 0.92 | 0.96 |
| Ga1–F13 | 1.879 | 1 | 0.673 | 0.92 | 0.96 |
| Ga2–F20 | 1.883 | 1 | 0.654 | 0.92 | 0.96 |
| Ga1–F15 | 1.886 | 1 | 0.643 | 0.92 | 0.96 |
| Ga1–F7 | 1.898 | 1 | 0.647 | 0.93 | 0.97 |
| Ga1–F17 | 1.908 | 1 | 0.612 | 0.93 | 0.97 |
| Ga2–F18 | 1.910 | 1 | 0.611 | 0.94 | 0.97 |
| Ga2–F7 | 1.917 | 1 | 0.615 | 0.92 | 1.00 |
| Ga2–F6 | 1.923 | 1 | 0.606 | 0.94 | 0.98 |
| Ga1–F6 | 1.926 | 1 | 0.604 | 0.92 | 1.00 |
| Sb5–F16 | 1.910 | 1 | 0.898 | 0.97 | 0.94 |
| Sb2–F11 | 1.925 | 1 | 0.867 | 1.00 | 0.92 |
| Sb1–F4 | 1.931 | 1 | 0.846 | 1.00 | 0.93 |
| Sb3–F21 | 1.933 | 1 | 0.843 | 1.01 | 0.93 |
| Sb4–F9 | 1.939 | 1 | 0.826 | 1.01 | 0.93 |
| Sb4–F2 | 1.944 | 1 | 0.829 | 1.01 | 0.93 |
| Sb1–F8 | 1.945 | 1 | 0.813 | 1.01 | 0.93 |
| Sb2–F12 | 1.961 | 1 | 0.781 | 1.02 | 0.94 |
| Sb3–F19 | 1.981 | 1 | 0.741 | 1.03 | 0.95 |
| Sb5–F5 | 2.120 | 1 | 0.527 | 1.08 | 1.04 |
| Sb5–F18 | 2.123 | 1 | 0.528 | 1.08 | 1.04 |
| Sb3–F1 | 2.132 | 1 | 0.518 | 1.09 | 1.04 |
| Sb3–F15 | 2.143 | 1 | 0.490 | 1.09 | 1.05 |
| Sb4–F3 | 2.146 | 1 | 0.508 | 1.07 | 1.07 |
| Sb1–F10 | 2.155 | 1 | 0.479 | 1.10 | 1.06 |
| Sb2–F20 | 2.158 | 1 | 0.480 | 1.10 | 1.06 |
| Sb1–F1 | 2.160 | 1 | 0.488 | 1.10 | 1.06 |
| Sb5–F17 | 2.178 | 1 | 0.466 | 1.11 | 1.07 |
| Sb4–F14 | 2.187 | 1 | 0.457 | 1.12 | 1.07 |
| Sb5–F13 | 2.201 | 1 | 0.451 | 1.12 | 1.08 |
| Sb2–F3 | 2.229 | 1 | 0.421 | 1.14 | 1.09 |

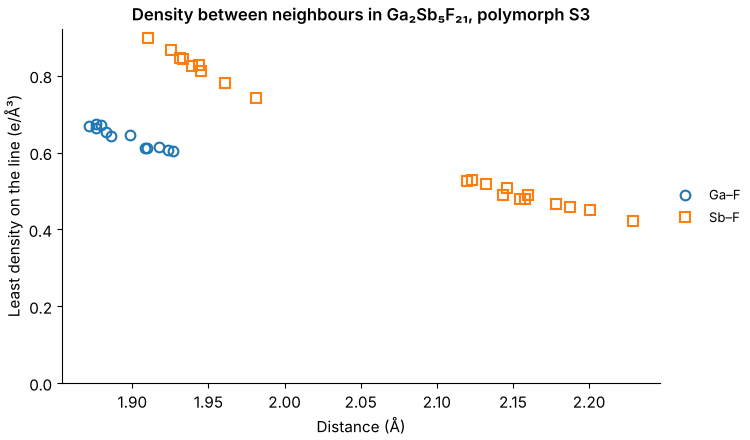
The least electron density on the straight line between each pair of neighbours, against their distance.

This is the density in e/Å³ along the densest contact of each pair of elements, against the share of the way from the first atom to the second.

| Share | Ga–F, 1.88 Å | Sb–F, 1.91 Å |
| --- | --- | --- |
| 0.15 | 51.2 | 39.9 |
| 0.20 | 24 | 26.1 |
| 0.25 | 9.91 | 14.8 |
| 0.30 | 4.13 | 7.19 |
| 0.35 | 1.88 | 3.4 |
| 0.40 | 1.02 | 1.76 |
| 0.45 | 0.714 | 1.1 |
| 0.50 | 0.68 | 0.905 |
| 0.55 | 0.806 | 0.947 |
| 0.60 | 1.12 | 1.21 |
| 0.65 | 1.68 | 1.71 |
| 0.70 | 2.63 | 2.57 |
| 0.75 | 4.19 | 4 |
| 0.80 | 6.62 | 6.24 |
| 0.85 | 9.91 | 9.29 |

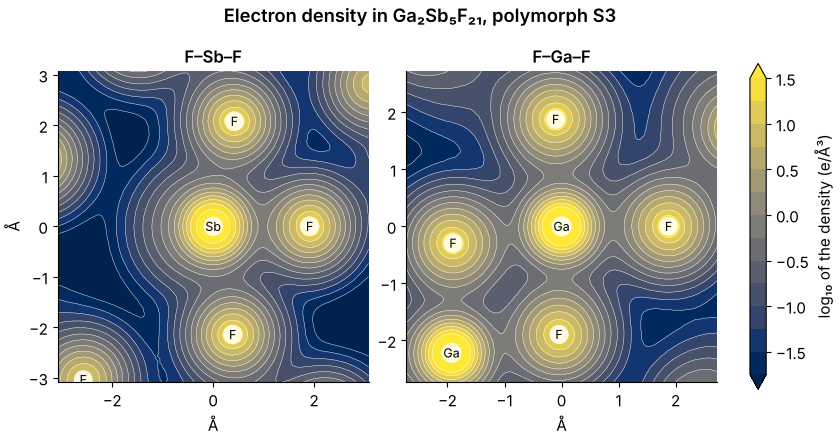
The density of all electrons in planes through F–Sb–F and F–Ga–F, with contours a quarter of a decade apart. Atoms within 0.35 Å of a plane are labelled.

The electron localisation function, ELF, is near 1 where electrons pair, 0.5 in a uniform gas, and near 0 between closed shells. It was found from the smooth valence orbitals on a grid of 30×48×72 points, so it is only qualitative near a nucleus, and means nothing inside the cores. These are its values along the same lines.

| Share | Ga–F | Sb–F |
| --- | --- | --- |
| 0.25 | 0.05 | 0.03 |
| 0.30 | 0.10 | 0.09 |
| 0.35 | 0.15 | 0.17 |
| 0.40 | 0.15 | 0.24 |
| 0.45 | 0.13 | 0.28 |
| 0.50 | 0.19 | 0.32 |
| 0.55 | 0.40 | 0.43 |
| 0.60 | 0.66 | 0.60 |
| 0.65 | 0.80 | 0.74 |
| 0.70 | 0.82 | 0.79 |
| 0.75 | 0.80 | 0.77 |

| Pair | Mean ELF where the density is least |
| --- | --- |
| Ga–F | 0.16 |
| Sb–F | 0.25 |

Its maxima above 0.6 that lie over 0.45 Å from every nucleus mark bonding pairs, lone pairs, or the closed outer shell of an anion or a cation. One this close to a heavy atom can lie inside its core. In a void with almost no density the function is unreliable. Those over 0.5 Å beyond the nearest atom's covalent radius aren't listed. This is the highest beside each site.

| Nearest site | ELF | Fractional position | Distance (Å) | Next nearest | Its distance (Å) |
| --- | --- | --- | --- | --- | --- |
| Sb5 | 0.92 | 0.700 0.312 0.764 | 1.45 | F8 | 2.45 |
| Sb3 | 0.90 | 0.300 0.875 0.361 | 1.48 | F21 | 2.31 |
| Sb1 | 0.90 | 0.100 0.958 0.097 | 1.49 | F4 | 2.44 |
| Sb4 | 0.88 | 0.800 0.417 0.319 | 1.41 | F9 | 2.26 |
| Sb2 | 0.87 | 0.600 0.458 0.042 | 1.47 | F12 | 2.23 |
| F6 | 0.86 | 0.767 0.688 0.681 | 0.56 | Ga1 | 2.14 |
| F7 | 0.86 | 0.300 0.812 0.569 | 0.55 | Ga2 | 2.12 |
| F5 | 0.86 | 0.467 0.979 0.792 | 0.56 | Ga2 | 2.14 |
| F18 | 0.86 | 0.933 0.000 0.597 | 0.53 | Ga2 | 2.14 |
| F13 | 0.86 | 0.667 0.438 0.514 | 0.55 | Ga1 | 2.16 |
| F20 | 0.86 | 0.433 0.667 0.819 | 0.54 | Ga2 | 2.09 |
| F14 | 0.86 | 0.333 0.500 0.431 | 0.57 | Ga1 | 2.15 |
| F1 | 0.86 | 0.500 0.083 0.153 | 0.57 | F3 | 2.36 |
| F16 | 0.86 | 0.367 0.146 0.528 | 0.56 | Sb5 | 2.15 |
| F10 | 0.86 | 0.833 0.958 0.833 | 0.54 | Ga2 | 2.07 |
| F21 | 0.86 | 0.000 0.042 0.375 | 0.54 | Sb3 | 2.20 |
| F15 | 0.86 | 0.767 0.792 0.514 | 0.54 | Ga1 | 2.00 |
| F9 | 0.86 | 0.467 0.292 0.347 | 0.54 | Sb4 | 2.18 |
| F17 | 0.86 | 0.233 0.417 0.681 | 0.57 | Ga1 | 2.05 |
| F3 | 0.86 | 0.167 0.229 0.125 | 0.53 | Sb4 | 2.37 |
| F2 | 0.86 | 0.333 0.646 0.222 | 0.56 | Sb4 | 2.17 |
| F4 | 0.85 | 0.467 0.812 0.056 | 0.53 | Sb1 | 2.12 |
| F8 | 0.85 | 0.667 0.188 0.917 | 0.52 | Sb1 | 2.18 |
| F11 | 0.85 | 0.133 0.250 0.903 | 0.54 | Sb2 | 2.18 |
| F12 | 0.85 | 0.933 0.625 0.972 | 0.53 | Sb2 | 2.18 |
| F19 | 0.85 | 0.833 0.771 0.208 | 0.57 | Sb3 | 2.25 |

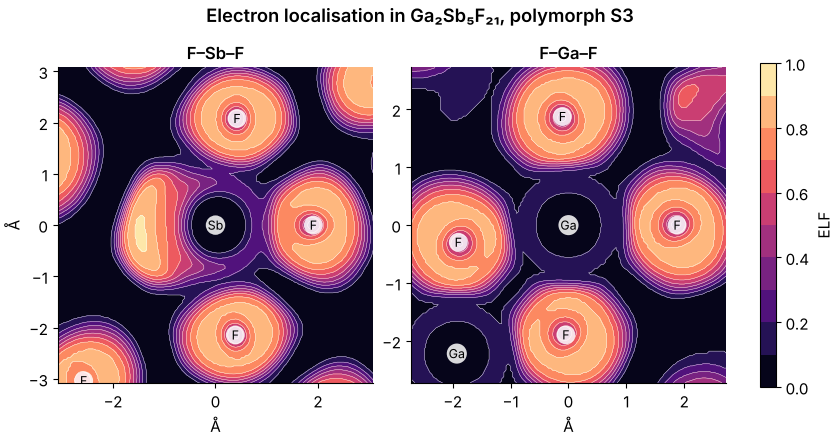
The electron localisation function of the valence electrons in planes through F–Sb–F and F–Ga–F. Atoms within 0.35 Å of a plane are labelled, and values inside their cores mean nothing. Any specks or ragged edges where the density is low are numerical noise.

VASP averages an electron's electrostatic energy in the smooth density over a small sphere round each nucleus. Between atoms of one element, a lower energy tends to bind the core electrons more tightly. It isn't a core level, which also feels exchange and correlation, and the true shape of the atom's own shells inside its sphere. So calculated core levels can split by more or less. These are VASP's values in eV, with the atoms in order of atomic number.

```
 average (electrostatic) potential at core
       1-120.3900       2-120.1156       3-120.4245       4-120.1227       5-120.6987
       6-120.4713       7-120.5338       8-120.0979       9-120.1917      10-120.5771
      11-119.7656      12-120.2318      13-120.6328      14-120.6511      15-120.3655
      16-119.9507      17-120.4543      18-120.4992      19-120.1787      20-120.4497
      21-120.3406      22-118.8184      23-118.8398      24 -90.7625      25 -90.6845
      26 -90.8637      27 -90.8126      28 -90.9145
```

| Site | Energy at the core (eV) | Below the element's mean (eV) | Madelung potential of the Bader charges (V) | Of the nominal charges (V) |
| --- | --- | --- | --- | --- |
| Ga1 | -118.818 | -0.01 | -22.48 | -30.23 |
| Ga2 | -118.840 | +0.01 | -23.42 | -31.48 |
| Sb1 | -90.763 | -0.05 | -20.71 | -27.63 |
| Sb2 | -90.684 | -0.12 | -20.45 | -27.27 |
| Sb3 | -90.864 | +0.06 | -20.97 | -27.88 |
| Sb4 | -90.813 | +0.01 | -20.25 | -27.09 |
| Sb5 | -90.915 | +0.11 | -20.99 | -27.70 |
| F1 | -120.390 | +0.05 | +8.96 | +11.56 |
| F2 | -120.116 | -0.22 | +8.40 | +11.20 |
| F3 | -120.424 | +0.08 | +9.47 | +12.21 |
| F4 | -120.123 | -0.22 | +7.87 | +10.54 |
| F5 | -120.699 | +0.36 | +8.92 | +12.05 |
| F6 | -120.471 | +0.13 | +9.83 | +13.80 |
| F7 | -120.534 | +0.19 | +9.44 | +13.31 |
| F8 | -120.098 | -0.24 | +8.23 | +10.90 |
| F9 | -120.192 | -0.15 | +7.68 | +10.19 |
| F10 | -120.577 | +0.24 | +9.24 | +12.42 |
| F11 | -119.766 | -0.57 | +7.46 | +10.12 |
| F12 | -120.232 | -0.11 | +8.75 | +11.56 |
| F13 | -120.633 | +0.29 | +9.56 | +12.96 |
| F14 | -120.651 | +0.31 | +9.76 | +13.21 |
| F15 | -120.365 | +0.03 | +9.29 | +12.54 |
| F16 | -119.951 | -0.39 | +6.13 | +8.38 |
| F17 | -120.454 | +0.11 | +9.85 | +13.22 |
| F18 | -120.499 | +0.16 | +8.63 | +11.63 |
| F19 | -120.179 | -0.16 | +9.06 | +11.83 |
| F20 | -120.450 | +0.11 | +9.29 | +12.61 |
| F21 | -120.341 | 0.00 | +7.85 | +10.36 |

The Madelung potentials are Ewald sums over point charges at the other nuclei. A higher one binds electrons more tightly, but it leaves out the atom's own charge and the shapes of its neighbours, so it need not follow small shifts. Their energy, E = ½ Σ qV, is -8.43 eV per atom with the Bader charges and -15.08 with the nominal ones.

## Thermal expansion and heat capacity of polymorph S3

The phonons here are calculated in the learned interatomic potential that was used for the structure search.

A harmonic crystal doesn't expand. A real one does because its frequencies change with strain, so that straining it can lower the phonons' free energy at the cost of some elastic energy. Two routes are taken. The first expands to first order about the static structure, which gives every direction. The second finds the least of the free energy over several volumes, which also gives the bulk modulus against temperature, but it keeps the static shape of the cell at each volume. Neither includes the change of frequency that the phonons' own amplitudes bring.

### Polymorph S3

The structure (P1, 28 atoms) was taken from DFT and relaxed again in the learned potential, since phonons need a structure at rest in the forces that are used. Its volume went from 14.695 to 15.023 Å³ per atom, a change of 2.2%, and the furthest that an atom moved within the cell was 0.117 Å. The conventional cell is then a = 4.861, b = 7.319 and c = 11.879 Å, with α = 84.8°, β = 88.7° and γ = 88.3°.

The force constants come from moving each of the 28 atoms of the primitive cell by ±0.02 Å along three axes, in a supercell of 2352 atoms. On a mesh of 12×8×6 wave vectors, which avoids Γ, the frequencies reach 19.92 THz and average 8.11 THz. As interpolated, the lowest is imaginary, at 0.49i THz, and the 0.11% of the modes that are imaginary or under 0.1 THz are left out of every sum.

The softest interpolated modes were calculated again in supercells that hold their wave vectors, which are given in the conventional cell's reciprocal axes.

| q | Atoms in the supercell | Lowest mode as interpolated (THz) | Calculated directly (THz) |
| --- | --- | --- | --- |
| (0, −1/5, 0) | 140 | 0.67i | 0.38 |
| (0, 0, 1/2) | 56 | 0.31i | 0.30 |

The mesh's modes are spread as follows, per atom of the crystal. Each mode is divided among the elements by their shares of its kinetic energy.

| Frequency (THz) | All | F | Ga | Sb |
| --- | --- | --- | --- | --- |
| 0.00 to 0.66 | 0.0201 | 0.0079 | 0.0018 | 0.0104 |
| 0.66 to 1.33 | 0.1032 | 0.0440 | 0.0090 | 0.0501 |
| 1.33 to 1.99 | 0.1598 | 0.0671 | 0.0100 | 0.0827 |
| 1.99 to 2.66 | 0.1999 | 0.1001 | 0.0111 | 0.0888 |
| 2.66 to 3.32 | 0.1734 | 0.0993 | 0.0102 | 0.0639 |
| 3.32 to 3.99 | 0.1806 | 0.1156 | 0.0109 | 0.0541 |
| 3.99 to 4.65 | 0.1488 | 0.1101 | 0.0091 | 0.0296 |
| 4.65 to 5.31 | 0.1281 | 0.1030 | 0.0084 | 0.0167 |
| 5.31 to 5.98 | 0.1353 | 0.1129 | 0.0109 | 0.0115 |
| 5.98 to 6.64 | 0.1560 | 0.1330 | 0.0122 | 0.0108 |
| 6.64 to 7.31 | 0.1390 | 0.1159 | 0.0115 | 0.0116 |
| 7.31 to 7.97 | 0.1798 | 0.1479 | 0.0123 | 0.0196 |
| 7.97 to 8.63 | 0.1261 | 0.1067 | 0.0074 | 0.0121 |
| 8.63 to 9.30 | 0.1288 | 0.1068 | 0.0137 | 0.0084 |
| 9.30 to 9.96 | 0.0909 | 0.0735 | 0.0108 | 0.0066 |
| 9.96 to 10.63 | 0.0771 | 0.0616 | 0.0117 | 0.0038 |
| 10.63 to 11.29 | 0.0961 | 0.0816 | 0.0082 | 0.0064 |
| 11.29 to 11.96 | 0.0616 | 0.0579 | 0.0023 | 0.0014 |
| 11.96 to 12.62 | 0.0317 | 0.0294 | 0.0018 | 0.0005 |
| 12.62 to 13.28 | 0.0485 | 0.0440 | 0.0039 | 0.0006 |
| 13.28 to 13.95 | 0.0047 | 0.0043 | 0.0004 | 0.0001 |
| 13.95 to 14.61 | 0.0551 | 0.0460 | 0.0086 | 0.0005 |
| 14.61 to 15.28 | 0.0869 | 0.0727 | 0.0131 | 0.0012 |
| 15.28 to 15.94 | 0.0604 | 0.0527 | 0.0033 | 0.0043 |
| 15.94 to 16.60 | 0.0761 | 0.0657 | 0.0066 | 0.0039 |
| 16.60 to 17.27 | 0.0645 | 0.0565 | 0.0006 | 0.0074 |
| 17.27 to 17.93 | 0.0784 | 0.0724 | 0.0016 | 0.0043 |
| 17.93 to 18.60 | 0.0849 | 0.0740 | 0.0015 | 0.0094 |
| 18.60 to 19.26 | 0.0651 | 0.0557 | 0.0006 | 0.0088 |
| 19.26 to 19.93 | 0.0357 | 0.0304 | 0.0006 | 0.0047 |

#### Heat capacity and entropy

With x = hν/kT, a mode adds k·x²eˣ/(eˣ − 1)² to the heat capacity, k[x/(eˣ − 1) − ln(1 − e⁻ˣ)] to the entropy, and hν/2 + kT ln(1 − e⁻ˣ) to the free energy. These are averaged over the mesh, and given per atom. The mean square frequency is 93.96 THz², which corresponds to a Debye temperature of (h/k)·√(5⟨ν²⟩/3) = 601 K.

| T (K) | Free energy (meV) | Energy (meV) | Entropy (k) | Cv (k) | Cv (J/(g K)) |
| --- | --- | --- | --- | --- | --- |
| 0 | 50.31 | 50.31 | 0.0000 | 0.0000 | 0.0000 |
| 30 | 50.17 | 50.61 | 0.1719 | 0.3269 | 0.0663 |
| 40 | 49.97 | 50.97 | 0.2889 | 0.4942 | 0.1003 |
| 50 | 49.67 | 51.46 | 0.4168 | 0.6572 | 0.1334 |
| 75 | 48.41 | 53.29 | 0.7560 | 1.0322 | 0.2095 |
| 100 | 46.41 | 55.87 | 1.0979 | 1.3504 | 0.2740 |
| 125 | 43.68 | 59.07 | 1.4284 | 1.6137 | 0.3275 |
| 150 | 40.26 | 62.79 | 1.7425 | 1.8306 | 0.3715 |
| 200 | 31.49 | 71.42 | 2.3166 | 2.1555 | 0.4374 |
| 250 | 20.40 | 81.21 | 2.8228 | 2.3748 | 0.4819 |
| 300 | 7.25 | 91.79 | 3.2698 | 2.5245 | 0.5123 |
| 350 | −7.71 | 102.90 | 3.6673 | 2.6290 | 0.5335 |
| 400 | −24.29 | 114.40 | 4.0235 | 2.7037 | 0.5487 |
| 450 | −42.33 | 126.17 | 4.3453 | 2.7585 | 0.5598 |
| 500 | −61.69 | 138.15 | 4.6381 | 2.7997 | 0.5681 |
| 600 | −103.94 | 162.54 | 5.1540 | 2.8560 | 0.5796 |
| 700 | −150.31 | 187.31 | 5.5971 | 2.8915 | 0.5868 |
| 800 | −200.25 | 212.34 | 5.9849 | 2.9153 | 0.5916 |
| 900 | −253.33 | 237.54 | 6.3292 | 2.9318 | 0.5950 |
| 1000 | −309.23 | 262.86 | 6.6388 | 2.9439 | 0.5974 |

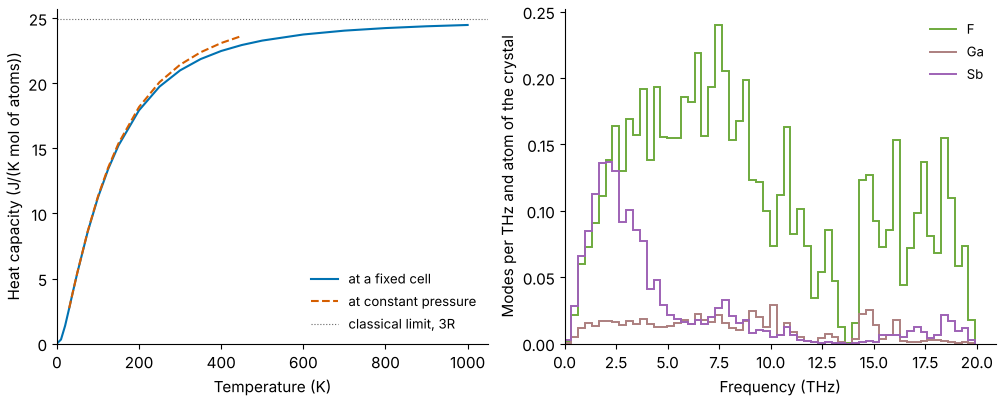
The lattice's heat capacity in S3 (left), and the density of the phonons from which it comes, divided among the elements by their shares of each mode's kinetic energy (right). The curve at constant pressure ends before the strain from warming passes 1.7% in the mean or 3% in one direction.

#### Stiffness

The cell was strained by ±0.6% in each of the six Voigt directions, with shears as engineering strains, and its atoms were relaxed each time. x, y and z are the Cartesian axes in which the conventional cell's unit vectors are a = (1.000, 0.000, −0.002), b = (0.030, 1.000, −0.001), c = (0.025, 0.091, 0.996). Stresses are in GPa, and positive in tension.

| Strain | xx | yy | zz | yz | xz | xy | Energy (meV/atom) | Largest shift (Å) |
| --- | --- | --- | --- | --- | --- | --- | --- | --- |
| +xx | 0.146 | 0.095 | 0.040 | −0.012 | 0.002 | −0.014 | 0.041 | 0.016 |
| −xx | −0.156 | −0.097 | −0.042 | 0.013 | −0.003 | 0.012 | 0.043 | 0.016 |
| +yy | 0.094 | 0.286 | 0.085 | −0.023 | −0.011 | −0.016 | 0.083 | 0.028 |
| −yy | −0.100 | −0.297 | −0.089 | 0.023 | 0.013 | 0.014 | 0.085 | 0.028 |
| +zz | 0.039 | 0.086 | 0.290 | 0.007 | −0.012 | 0.007 | 0.083 | 0.043 |
| −zz | −0.044 | −0.089 | −0.310 | −0.009 | 0.013 | −0.010 | 0.086 | 0.040 |
| +yz | −0.013 | −0.023 | 0.006 | 0.067 | −0.017 | −0.007 | 0.019 | 0.028 |
| −yz | 0.013 | 0.025 | −0.007 | −0.070 | 0.017 | 0.005 | 0.021 | 0.027 |
| +xz | 0.002 | −0.012 | −0.013 | −0.017 | 0.031 | −0.023 | 0.009 | 0.027 |
| −xz | −0.002 | 0.014 | 0.013 | 0.017 | −0.031 | 0.020 | 0.009 | 0.026 |
| +xy | −0.013 | −0.015 | 0.009 | −0.006 | −0.021 | 0.070 | 0.021 | 0.025 |
| −xy | 0.012 | 0.011 | −0.008 | 0.007 | 0.022 | −0.071 | 0.020 | 0.026 |

Each column of the stiffness is the difference between two such stresses over 0.012. So C₁₁ = (0.146 − (−0.156))/0.012 = 25.1 GPa. Making the matrix symmetric and giving it the relaxed structure's symmetry changes no entry by more than 0.2 GPa.

| C (GPa) | xx | yy | zz | yz | xz | xy |
| --- | --- | --- | --- | --- | --- | --- |
| xx | 25.1 | 16.1 | 6.9 | −2.2 | 0.4 | −2.2 |
| yy | 16.1 | 48.6 | 14.5 | −3.9 | −2.1 | −2.3 |
| zz | 6.9 | 14.5 | 50.0 | 1.2 | −2.2 | 1.4 |
| yz | −2.2 | −3.9 | 1.2 | 11.4 | −2.8 | −1.1 |
| xz | 0.4 | −2.1 | −2.2 | −2.8 | 5.2 | −3.6 |
| xy | −2.2 | −2.3 | 1.4 | −1.1 | −3.6 | 11.7 |

Its least eigenvalue is 2.3 GPa, so it resists every strain. Its inverse is the compliance S, and one over the sum of S's upper left nine entries is the static bulk modulus under even pressure, 18.2 GPa.

#### Grüneisen parameters

The force constants were calculated again in each of the twelve strained cells. A mode with eigenvector e and angular frequency ω then has γᵢ = −⟨e|∂D/∂εᵢ|e⟩/(2ω²) = −∂ln ω/∂εᵢ, where D is the dynamical matrix, and its volume parameter is the mean of γ along x, y and z. The optical modes at Γ are these. Modes within 0.005 THz share their mean. No separate long-range electric term is added to the phonons, so the splitting of longitudinal from transverse optical modes is missing at Γ and rough near it.

| Mode | THz | Mostly | γ xx | γ yy | γ zz | γ volume |
| --- | --- | --- | --- | --- | --- | --- |
| 4 | 0.72 | F 56% | 1.26 | −1.54 | −1.03 | −0.44 |
| 5 | 1.09 | F 54% | 1.31 | −0.28 | 1.20 | 0.74 |
| 6 | 1.48 | F 55% | 1.60 | 0.50 | 1.80 | 1.30 |
| 7 | 1.54 | F 54% | 2.85 | 0.76 | 3.36 | 2.32 |
| 8 | 1.65 | Sb 66% | 0.32 | 1.19 | 1.54 | 1.02 |
| 9 | 1.88 | F 53% | 2.22 | 2.38 | 0.48 | 1.69 |
| 10 | 1.95 | Sb 54% | 1.22 | 1.84 | 0.99 | 1.35 |
| 11 | 2.12 | F 60% | 0.91 | 2.60 | 0.91 | 1.47 |
| 12 | 2.28 | F 60% | 0.80 | −0.06 | 2.95 | 1.23 |
| 13 | 2.35 | F 72% | 1.33 | 0.01 | 3.09 | 1.48 |
| 14 | 2.49 | F 49% | 1.43 | 1.39 | 1.96 | 1.59 |
| 15 | 2.61 | F 58% | 0.92 | 1.35 | 0.42 | 0.90 |
| 16 | 2.75 | Sb 52% | 0.98 | 0.68 | 2.12 | 1.26 |
| 17 | 3.14 | F 59% | 0.59 | 1.25 | 2.55 | 1.46 |
| 18 | 3.33 | F 45% | 0.40 | 1.89 | 0.19 | 0.83 |
| 19 | 3.37 | F 58% | 1.26 | 1.49 | 1.46 | 1.40 |
| 20 | 3.46 | Sb 56% | 0.81 | 2.05 | 0.93 | 1.27 |
| 21 | 3.74 | F 54% | 0.47 | 1.24 | 0.47 | 0.72 |
| 22 | 3.80 | F 66% | 1.17 | 1.20 | 0.44 | 0.94 |
| 23 | 3.98 | F 66% | 0.62 | 0.22 | 0.62 | 0.49 |
| 24 | 4.18 | F 77% | 1.22 | 1.64 | 0.48 | 1.11 |
| 25 | 4.36 | F 66% | 0.63 | 1.07 | 0.66 | 0.79 |
| 26 | 4.50 | F 62% | 0.34 | 0.85 | 0.73 | 0.64 |
| 27 | 4.56 | F 80% | 1.15 | 1.26 | 0.48 | 0.96 |
| 28 | 4.71 | F 79% | 0.55 | 0.66 | 0.68 | 0.63 |
| 29 | 4.76 | F 78% | 0.23 | 0.23 | 0.34 | 0.27 |
| 30 | 4.88 | F 82% | 0.61 | 0.73 | 0.30 | 0.55 |
| 31 | 4.97 | F 82% | 0.41 | 0.64 | 1.31 | 0.78 |
| 32 | 5.04 | F 82% | 0.39 | 0.62 | 0.83 | 0.62 |
| 33 | 5.45 | F 80% | 0.37 | 0.86 | 1.06 | 0.77 |
| 34 | 5.75 | F 77% | 0.61 | 0.36 | 0.68 | 0.55 |
| 35 | 5.90 | F 89% | 0.64 | 0.62 | 0.28 | 0.52 |
| 36 | 6.07 | F 84% | 0.55 | 1.08 | 0.75 | 0.79 |
| 37 | 6.16 | F 82% | 0.51 | 0.58 | 1.30 | 0.80 |
| 38 | 6.37 | F 85% | 0.56 | 0.88 | 0.85 | 0.76 |
| 39 | 6.47 | F 81% | 0.61 | 0.42 | 0.81 | 0.61 |
| 40 | 6.58 | F 81% | 0.24 | 0.49 | 0.64 | 0.45 |
| 41 | 6.76 | F 87% | 0.43 | 0.68 | 0.92 | 0.67 |
| 42 | 6.92 | F 84% | 0.35 | 0.45 | 0.87 | 0.56 |
| 43 | 7.11 | F 83% | 0.31 | 0.37 | 0.52 | 0.40 |
| 44 | 7.41 | F 81% | 0.69 | 0.73 | 0.34 | 0.59 |
| 45 | 7.50 | F 85% | 0.60 | 0.59 | 0.10 | 0.43 |
| 46 | 7.63 | F 82% | 0.61 | 0.58 | 0.19 | 0.46 |
| 47 | 7.65 | F 83% | 0.35 | 0.58 | 0.73 | 0.55 |
| 48 | 7.79 | F 84% | 0.48 | 0.30 | 0.09 | 0.29 |
| 49 | 7.88 | F 76% | 0.44 | 0.45 | 0.74 | 0.54 |
| 50 | 8.15 | F 86% | 0.40 | 0.41 | 0.85 | 0.55 |
| 51 | 8.21 | F 89% | 0.59 | 0.23 | 0.48 | 0.43 |
| 52 | 8.47 | F 86% | 0.42 | 0.54 | 0.32 | 0.43 |
| 53 | 8.73 | F 92% | 0.16 | 0.10 | 0.54 | 0.26 |
| 54 | 8.80 | F 81% | 0.14 | 0.46 | 0.76 | 0.45 |
| 55 | 8.94 | F 89% | 0.10 | 0.27 | 0.41 | 0.26 |
| 56 | 9.25 | F 72% | 0.61 | 0.71 | 0.44 | 0.59 |
| 57 | 9.59 | F 80% | 0.23 | 0.43 | 0.32 | 0.33 |
| 58 | 9.80 | F 86% | 0.21 | 0.33 | 1.02 | 0.52 |
| 59 | 10.03 | F 65% | 0.28 | 0.32 | 0.61 | 0.40 |
| 60 | 10.31 | F 89% | 0.35 | 0.36 | 1.41 | 0.71 |
| 61 | 10.72 | F 78% | 0.45 | 0.40 | 0.74 | 0.53 |
| 62 | 10.86 | F 86% | 0.34 | 0.36 | 1.01 | 0.57 |
| 63 | 11.26 | F 93% | 0.11 | 0.30 | 0.89 | 0.44 |
| 64 | 11.55 | F 96% | 0.24 | 0.44 | 0.58 | 0.42 |
| 65 | 11.93 | F 95% | 0.30 | 0.58 | 0.91 | 0.59 |
| 66 | 12.51 | F 87% | 0.21 | 0.35 | 0.47 | 0.34 |
| 67 | 12.91 | F 97% | 0.36 | 0.50 | 0.51 | 0.46 |
| 68 | 14.18 | F 78% | 0.47 | 0.90 | 0.42 | 0.60 |
| 69 | 14.53 | F 85% | 0.23 | 0.39 | 1.02 | 0.55 |
| 70 | 14.90 | F 84% | 0.16 | 0.42 | 0.48 | 0.35 |
| 71 | 15.23 | F 83% | 0.04 | 0.08 | 0.55 | 0.22 |
| 72 | 15.41 | F 89% | −0.34 | −1.35 | −0.33 | −0.68 |
| 73 | 15.51 | F 88% | −0.26 | −0.84 | 0.38 | −0.24 |
| 74 | 15.78 | F 87% | 0.12 | 0.17 | 0.27 | 0.19 |
| 75 | 16.16 | F 87% | 0.24 | 0.24 | 0.10 | 0.20 |
| 76 | 16.99 | F 87% | −0.16 | −0.36 | −0.01 | −0.17 |
| 77 | 17.22 | F 88% | −0.21 | −0.56 | −0.28 | −0.35 |
| 78 | 17.31 | F 87% | −0.25 | −0.65 | −0.25 | −0.38 |
| 79 | 17.57 | F 96% | 0.04 | 0.13 | 0.28 | 0.15 |
| 80 | 17.95 | F 88% | 0.00 | −0.17 | 0.11 | −0.02 |
| 81 | 18.42 | F 89% | −0.04 | 0.00 | 0.08 | 0.01 |
| 82 | 18.51 | F 87% | −0.05 | −0.07 | 0.16 | 0.01 |
| 83 | 18.78 | F 87% | −0.10 | −0.09 | −0.11 | −0.10 |
| 84 | 19.45 | F 85% | −0.11 | −0.28 | −0.19 | −0.20 |

Over the whole mesh, with the branches numbered by frequency at each wave vector:

| Branch | Range (THz) | Mean γ | Its standard deviation | Heat capacity at 300 K (k) | Mostly |
| --- | --- | --- | --- | --- | --- |
| 1 | 0.49i to 1.16 | 0.70 | 2.96 | 0.912 | Sb 50% |
| 2 | 0.26i to 1.32 | 1.55 | 1.00 | 0.991 | Sb 50% |
| 3 | 0.26 to 1.50 | 1.57 | 0.69 | 0.997 | Sb 49% |
| 4 | 0.77 to 1.63 | 1.79 | 0.71 | 0.996 | Sb 51% |
| 5 | 1.04 to 1.78 | 1.65 | 0.51 | 0.995 | Sb 53% |
| 6 | 1.28 to 1.90 | 1.62 | 0.41 | 0.994 | Sb 52% |
| 7 | 1.49 to 2.03 | 1.46 | 0.30 | 0.993 | Sb 51% |
| 8 | 1.65 to 2.15 | 1.35 | 0.32 | 0.992 | Sb 49% |
| 9 | 1.76 to 2.25 | 1.31 | 0.25 | 0.991 | Sb 50% |
| 10 | 1.91 to 2.40 | 1.18 | 0.20 | 0.990 | Sb 47% |
| 11 | 2.05 to 2.51 | 1.26 | 0.23 | 0.989 | F 49% |
| 12 | 2.21 to 2.63 | 1.30 | 0.22 | 0.988 | F 53% |
| 13 | 2.29 to 2.77 | 1.29 | 0.23 | 0.986 | F 54% |
| 14 | 2.45 to 2.91 | 1.28 | 0.20 | 0.985 | F 54% |
| 15 | 2.55 to 3.11 | 1.23 | 0.21 | 0.984 | F 57% |
| 16 | 2.72 to 3.16 | 1.21 | 0.23 | 0.982 | F 57% |
| 17 | 2.92 to 3.28 | 1.20 | 0.20 | 0.980 | F 58% |
| 18 | 3.06 to 3.35 | 1.21 | 0.19 | 0.978 | F 58% |
| 19 | 3.20 to 3.45 | 1.27 | 0.23 | 0.977 | F 60% |
| 20 | 3.34 to 3.63 | 1.19 | 0.18 | 0.975 | F 59% |
| 21 | 3.44 to 3.75 | 1.12 | 0.18 | 0.973 | F 64% |
| 22 | 3.55 to 3.88 | 0.90 | 0.14 | 0.971 | F 68% |
| 23 | 3.76 to 4.09 | 0.74 | 0.19 | 0.969 | F 66% |
| 24 | 3.84 to 4.22 | 0.76 | 0.16 | 0.967 | F 69% |
| 25 | 3.98 to 4.40 | 0.72 | 0.15 | 0.964 | F 71% |
| 26 | 4.07 to 4.55 | 0.79 | 0.17 | 0.961 | F 75% |
| 27 | 4.31 to 4.68 | 0.86 | 0.18 | 0.958 | F 76% |
| 28 | 4.40 to 4.74 | 0.86 | 0.15 | 0.956 | F 77% |
| 29 | 4.58 to 4.92 | 0.75 | 0.14 | 0.953 | F 80% |
| 30 | 4.79 to 5.11 | 0.75 | 0.20 | 0.949 | F 80% |
| 31 | 5.01 to 5.39 | 0.73 | 0.16 | 0.945 | F 82% |
| 32 | 5.08 to 5.52 | 0.77 | 0.15 | 0.941 | F 82% |
| 33 | 5.32 to 5.70 | 0.65 | 0.12 | 0.938 | F 82% |
| 34 | 5.58 to 5.85 | 0.57 | 0.12 | 0.933 | F 83% |
| 35 | 5.79 to 6.04 | 0.58 | 0.11 | 0.929 | F 86% |
| 36 | 5.90 to 6.23 | 0.67 | 0.12 | 0.925 | F 86% |
| 37 | 6.05 to 6.38 | 0.61 | 0.13 | 0.921 | F 86% |
| 38 | 6.21 to 6.51 | 0.66 | 0.09 | 0.918 | F 86% |
| 39 | 6.32 to 6.66 | 0.56 | 0.10 | 0.915 | F 83% |
| 40 | 6.46 to 6.82 | 0.57 | 0.13 | 0.911 | F 85% |
| 41 | 6.74 to 6.95 | 0.55 | 0.10 | 0.906 | F 82% |
| 42 | 6.89 to 7.20 | 0.57 | 0.12 | 0.901 | F 84% |
| 43 | 7.00 to 7.35 | 0.57 | 0.12 | 0.897 | F 84% |
| 44 | 7.14 to 7.51 | 0.53 | 0.10 | 0.893 | F 83% |
| 45 | 7.31 to 7.58 | 0.51 | 0.09 | 0.889 | F 84% |
| 46 | 7.48 to 7.66 | 0.45 | 0.10 | 0.886 | F 83% |
| 47 | 7.58 to 7.79 | 0.36 | 0.07 | 0.883 | F 81% |
| 48 | 7.74 to 7.96 | 0.41 | 0.08 | 0.879 | F 82% |
| 49 | 7.84 to 8.21 | 0.40 | 0.05 | 0.874 | F 82% |
| 50 | 8.00 to 8.35 | 0.40 | 0.06 | 0.868 | F 82% |
| 51 | 8.17 to 8.50 | 0.40 | 0.07 | 0.864 | F 85% |
| 52 | 8.37 to 8.70 | 0.41 | 0.07 | 0.858 | F 88% |
| 53 | 8.63 to 8.88 | 0.39 | 0.06 | 0.852 | F 86% |
| 54 | 8.78 to 8.97 | 0.38 | 0.06 | 0.847 | F 84% |
| 55 | 8.93 to 9.28 | 0.37 | 0.10 | 0.842 | F 80% |
| 56 | 9.06 to 9.53 | 0.39 | 0.12 | 0.835 | F 77% |
| 57 | 9.31 to 9.73 | 0.39 | 0.15 | 0.827 | F 83% |
| 58 | 9.57 to 9.98 | 0.40 | 0.13 | 0.819 | F 83% |
| 59 | 9.91 to 10.27 | 0.37 | 0.07 | 0.809 | F 67% |
| 60 | 10.25 to 10.58 | 0.72 | 0.07 | 0.798 | F 90% |
| 61 | 10.55 to 10.84 | 0.66 | 0.12 | 0.789 | F 85% |
| 62 | 10.73 to 11.05 | 0.57 | 0.09 | 0.781 | F 86% |
| 63 | 10.84 to 11.55 | 0.48 | 0.09 | 0.773 | F 85% |
| 64 | 11.27 to 11.77 | 0.50 | 0.06 | 0.761 | F 94% |
| 65 | 11.64 to 12.48 | 0.47 | 0.07 | 0.745 | F 95% |
| 66 | 12.26 to 12.98 | 0.38 | 0.07 | 0.719 | F 92% |
| 67 | 12.65 to 13.64 | 0.38 | 0.07 | 0.705 | F 90% |
| 68 | 14.20 to 14.62 | 0.44 | 0.06 | 0.656 | F 84% |
| 69 | 14.32 to 14.76 | 0.44 | 0.05 | 0.648 | F 83% |
| 70 | 14.69 to 14.97 | 0.47 | 0.10 | 0.639 | F 82% |
| 71 | 14.93 to 15.41 | 0.46 | 0.14 | 0.630 | F 86% |
| 72 | 15.41 to 15.76 | −0.33 | 0.26 | 0.610 | F 87% |
| 73 | 15.57 to 16.09 | −0.13 | 0.14 | 0.599 | F 88% |
| 74 | 15.75 to 16.46 | −0.03 | 0.14 | 0.591 | F 86% |
| 75 | 16.11 to 17.00 | −0.08 | 0.19 | 0.581 | F 85% |
| 76 | 16.71 to 17.28 | −0.36 | 0.07 | 0.561 | F 87% |
| 77 | 16.81 to 17.48 | −0.16 | 0.10 | 0.551 | F 89% |
| 78 | 17.26 to 17.65 | 0.07 | 0.11 | 0.544 | F 94% |
| 79 | 17.58 to 18.01 | 0.20 | 0.15 | 0.528 | F 92% |
| 80 | 17.93 to 18.44 | −0.09 | 0.12 | 0.514 | F 87% |
| 81 | 18.33 to 18.55 | −0.14 | 0.07 | 0.506 | F 87% |
| 82 | 18.45 to 18.88 | −0.09 | 0.05 | 0.497 | F 86% |
| 83 | 18.74 to 19.24 | −0.07 | 0.03 | 0.489 | F 86% |
| 84 | 19.31 to 19.92 | −0.16 | 0.04 | 0.471 | F 85% |

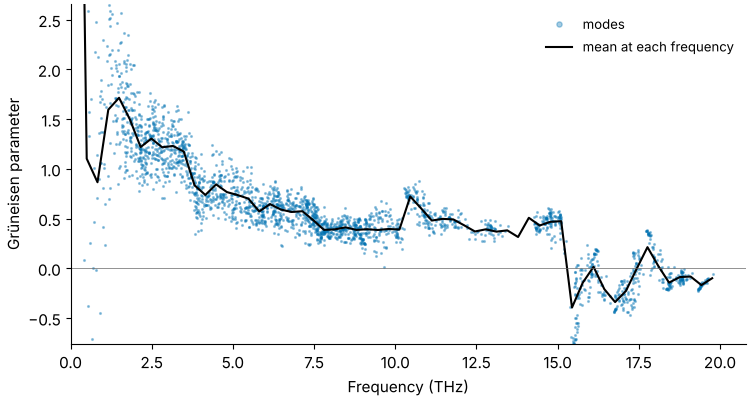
The volume Grüneisen parameters of 2,500 modes of S3 picked at random from the mesh, of which 21 lie outside the plot. A positive one softens as the crystal swells. Modes with a negative one hold 8.1% of the heat capacity at 300 K.

#### Expansion to first order

Warming at a fixed cell builds up a thermal pressure, positive in compression, whose slope with temperature is Σ c·γᵢ/V over the modes, where c is a mode's heat capacity. Letting the cell yield turns that into α = S·Σ c·γ/V. At 300 K, Cv = 2.5245 k per atom and V = 15.023 Å³ per atom, so Cv/V = 2.3201 MPa/K.

| Direction | γ, weighted by heat capacity | Thermal pressure's slope (MPa/K) | α (10⁻⁶/K) |
| --- | --- | --- | --- |
| xx | 0.689 | 1.598 | 48.56 |
| yy | 0.709 | 1.646 | 12.66 |
| zz | 0.764 | 1.773 | 27.21 |
| yz | −0.174 | −0.404 | −8.02 |
| xz | 0.076 | 0.176 | 59.01 |
| xy | −0.007 | −0.016 | 24.07 |

The first three add up to a volume coefficient of 88.4×10⁻⁶/K, and the shears are engineering strains. The tensor's principal values are −1.4, 19.5, 70.3×10⁻⁶/K. Zero-point motion alone swells the static cell by 1.04% in volume. The heat capacity at constant pressure adds T·V·α·C·α, which is 0.0522 k per atom at 300 K.

| T (K) | γ = αBV/Cv | α along a (10⁻⁶/K) | along b | along c | α volume | Volume over the static one (%) | Cp (J/(K mol of atoms)) |
| --- | --- | --- | --- | --- | --- | --- | --- |
| 30 | 1.419 | 16.48 | 2.30 | 5.08 | 23.41 | 1.068 | 2.721 |
| 40 | 1.312 | 22.14 | 3.65 | 7.41 | 32.70 | 1.097 | 4.117 |
| 50 | 1.221 | 26.58 | 4.95 | 9.48 | 40.48 | 1.133 | 5.480 |
| 75 | 1.054 | 34.09 | 7.56 | 13.80 | 54.89 | 1.254 | 8.624 |
| 100 | 0.948 | 38.67 | 9.34 | 17.21 | 64.62 | 1.404 | 11.305 |
| 125 | 0.878 | 41.66 | 10.56 | 19.90 | 71.45 | 1.574 | 13.536 |
| 150 | 0.827 | 43.71 | 11.41 | 21.99 | 76.35 | 1.759 | 15.383 |
| 200 | 0.760 | 46.22 | 12.47 | 24.91 | 82.62 | 2.158 | 18.175 |
| 250 | 0.720 | 47.61 | 13.06 | 26.71 | 86.21 | 2.581 | 20.089 |
| 300 | 0.694 | 48.45 | 13.41 | 27.87 | 88.42 | 3.018 | 21.424 |
| 350 | 0.677 | 48.99 | 13.64 | 28.65 | 89.85 | 3.464 | 22.381 |
| 400 | 0.666 | 49.36 | 13.79 | 29.18 | 90.82 | 3.916 | 23.090 |
| 450 | 0.657 | 49.61 | 13.89 | 29.57 | 91.51 | 4.372 | 23.633 |

Under 30 K the mesh is too coarse for the few modes that count. By 500 K the strain from warming has passed 1.7% in the mean or 3% in one direction, and a theory of first order gives no value.

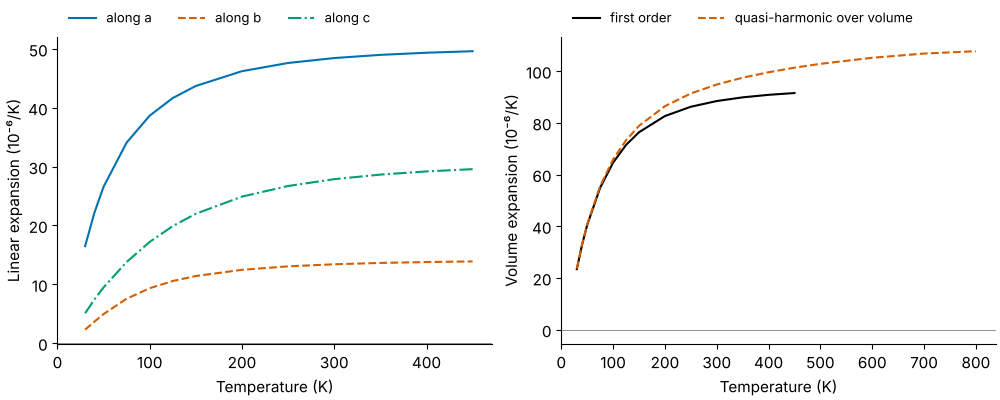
The coefficients of thermal expansion of S3, along the conventional cell's axes to first order (left) and of its volume (right). The first-order curves end before the strain from warming passes 1.7% in the mean or 3% in one direction. The quasi-harmonic curve ends where its least free energy leaves the volumes in the fit, or at 1,000 K.

#### The quasi-harmonic approximation over volume

At each of these volumes the cell's shape and the atoms were relaxed in the static potential, and the phonons were calculated again. Energies are in meV per atom, the static one being measured from the static minimum.

| Change (%) | Volume (Å³/atom) | Static energy | Static pressure (GPa) | Lowest mode (THz) | Mean (THz) | Phonons' free energy at 0 K | 300 K | 600 K | 900 K | In the fit |
| --- | --- | --- | --- | --- | --- | --- | --- | --- | --- | --- |
| −3.5 | 14.497 | 1.16 | 0.742 | 0.51i | 8.218 | 50.98 | 9.14 | −100.36 | −248.00 | yes |
| −2.0 | 14.722 | 0.36 | 0.398 | 0.51i | 8.168 | 50.67 | 8.28 | −101.99 | −250.43 | yes |
| −1.0 | 14.873 | 0.09 | 0.191 | 0.51i | 8.138 | 50.49 | 7.78 | −102.94 | −251.84 | yes |
| 0.0 | 15.023 | 0.00 | 0.000 | 0.50i | 8.109 | 50.31 | 7.24 | −103.97 | −253.37 | yes |
| 1.0 | 15.173 | 0.08 | −0.175 | 0.49i | 8.081 | 50.13 | 6.73 | −104.94 | −254.81 | yes |
| 2.0 | 15.323 | 0.32 | −0.337 | 0.48i | 8.054 | 49.96 | 6.23 | −105.90 | −256.25 | yes |
| 3.5 | 15.549 | 0.95 | −0.552 | 0.49i | 8.016 | 49.73 | 5.58 | −107.13 | −258.06 | yes |
| 5.0 | 15.774 | 1.87 | −0.742 | 0.47i | 7.981 | 49.51 | 4.90 | −108.43 | −259.99 | yes |
| 7.0 | 16.074 | 3.46 | −0.953 | 0.54i | 7.935 | 49.22 | 4.00 | −110.14 | −262.52 | yes |
| 9.5 | 16.450 | 5.95 | −1.162 | 0.58i | 7.882 | 48.90 | 2.93 | −112.19 | −265.55 | yes |

Modes that are imaginary or under 0.1 THz are left out of the sums, and take their entropy with them. So the fit uses the longest run of volumes round the static one in which a real lowest mode keeps a third of its frequency, the share that is left out changes by under 0.05%, the cell relaxed, and the results lie on smooth curves.

The static energy is fitted by a third-order Birch–Murnaghan curve, which gives the calculated pressures within 0.01 GPa, and the phonons' free energy by a parabola, which misses it at 300 K by at most 0.040 meV per atom. Their sum F is least at the equilibrium volume. There B = V·∂²F/∂V², α = (∂s/∂V)/B with s the entropy, and Cp = Cv + T·V·B·α².

| T (K) | Volume (Å³/atom) | B (GPa) | α volume (10⁻⁶/K) | The same to first order | Cp (J/(K mol of atoms)) |
| --- | --- | --- | --- | --- | --- |
| 0 | 15.1791 | 17.6 | 0.0 | 0.0 | 0.000 |
| 50 | 15.1933 | 17.4 | 40.7 | 40.5 | 5.543 |
| 75 | 15.2118 | 17.3 | 55.5 | 54.9 | 8.690 |
| 100 | 15.2348 | 17.1 | 65.8 | 64.6 | 11.369 |
| 125 | 15.2611 | 17.0 | 73.3 | 71.4 | 13.594 |
| 150 | 15.2904 | 16.8 | 78.8 | 76.4 | 15.435 |
| 200 | 15.3539 | 16.4 | 86.4 | 82.6 | 18.212 |
| 250 | 15.4227 | 16.0 | 91.3 | 86.2 | 20.111 |
| 300 | 15.4945 | 15.6 | 94.8 | 88.4 | 21.431 |
| 350 | 15.5692 | 15.2 | 97.4 | 89.8 | 22.375 |
| 400 | 15.6459 | 14.8 | 99.6 | 90.8 | 23.071 |
| 450 | 15.7250 | 14.5 | 101.3 | 91.5 | 23.601 |
| 500 | 15.8055 | 14.1 | 102.8 | none | 24.017 |
| 600 | 15.9705 | 13.5 | 105.2 | none | 24.626 |
| 700 | 16.1409 | 12.8 | 106.8 | none | 25.054 |
| 800 | 16.3152 | 12.3 | 107.7 | none | 25.370 |

By 900 K the least free energy has left the volumes in the fit, and no value is given.

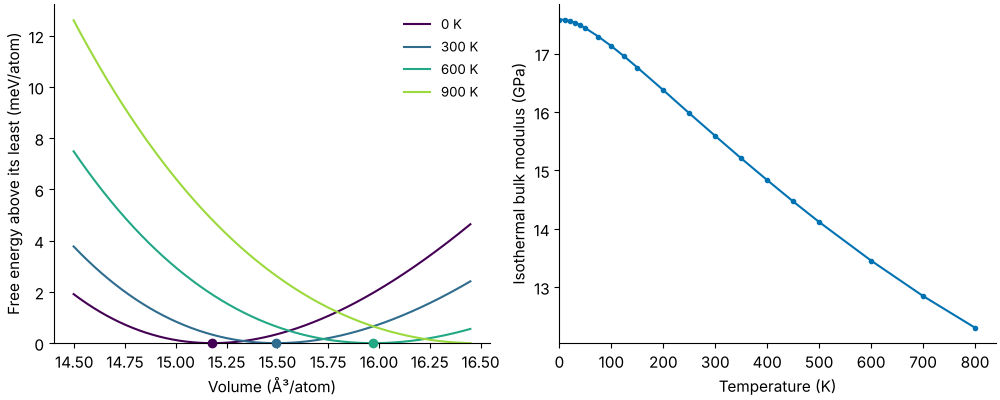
The fitted quasi-harmonic free energy of S3 against volume, each curve measured from its own lowest value, with a dot on each minimum that lies inside the range (left). The bulk modulus is the curvature at the minimum (right).

#### Error bars

The first-order calculation was repeated with a supercell of 1120 atoms, a mesh of 10×6×4 and strains of ±1.0%. Its lowest mode is 0.57i THz. At 300 K the two runs give the following.

| Run | α along a (10⁻⁶/K) | along b | along c | α volume | γ = αBV/Cv | Static B (GPa) | Cp (J/(K mol of atoms)) | Entropy (J/(K mol of atoms)) |
| --- | --- | --- | --- | --- | --- | --- | --- | --- |
| Main | 48.45 | 13.41 | 27.87 | 88.42 | 0.69 | 18.21 | 21.42 | 27.19 |
| Repeated | 48.63 | 8.49 | 27.00 | 85.45 | 0.67 | 18.32 | 21.41 | 27.23 |

The fit over volume was repeated without an outer volume.

| Fit | B (GPa) | α volume (10⁻⁶/K) |
| --- | --- | --- |
| All volumes | 15.59 | 94.81 |
| Without the smallest | 15.43 | 95.34 |
| Without the largest | 15.97 | 91.45 |

The potential was tested against r²SCAN+rVV10 in a cell of 28 atoms of S3, at rest and with every atom moved at random by about 0.06 Å along each axis, one way and then the opposite way. The part of the forces that changes sign is harmonic, and the part that keeps its sign is anharmonic.

| Part | DFT's rms force (eV/Å) | The potential's over DFT's, by least squares | Rms miss |
| --- | --- | --- | --- |
| Harmonic | 1.4266 | 0.97 | 4% |
| Anharmonic | 0.5697 | 0.97 | 3% |

Scaling each set of constants to match DFT gives a further row. The expansion goes as the cubic constants over the square of the harmonic ones, γ as their plain ratio, B as the harmonic ones, and the entropy as −1.5R times their logarithm.

| Value | Source | Arithmetic | Change |
| --- | --- | --- | --- |
| Volume expansion, first order (10⁻⁶/K) | supercell, mesh and strain | 85.45 − 88.42 | −2.97 |
| Volume expansion, first order (10⁻⁶/K) | the two theories | 94.81 − 88.42 | 6.39 |
| Volume expansion, first order (10⁻⁶/K) | the potential against DFT | 88.42 × (0.97²/0.97 − 1) | −2.65 |
| Volume expansion, quasi-harmonic over volume (10⁻⁶/K) | the two theories | 88.42 − 94.81 | −6.39 |
| Volume expansion, quasi-harmonic over volume (10⁻⁶/K) | the fit's range | 91.45 − 94.81 | −3.36 |
| Volume expansion, quasi-harmonic over volume (10⁻⁶/K) | the potential against DFT | 94.81 × (0.97²/0.97 − 1) | −2.84 |
| Grüneisen parameter, αBV/Cv | supercell, mesh and strain | 0.67 − 0.69 | −0.02 |
| Grüneisen parameter, αBV/Cv | the two theories | 6.39 × 0.0079, which is BV/Cv in 10⁶ K | 0.05 |
| Grüneisen parameter, αBV/Cv | the potential against DFT | 0.69 × (0.97/0.97 − 1) | 0.00 |
| Cp (J/(K mol of atoms)) | supercell, mesh and strain | 21.41 − 21.42 | −0.01 |
| Cp (J/(K mol of atoms)) | the expansion's bar | 2 × 7.53/91.14 × 0.43, which is Cp − Cv; 91.14 is the sum of the principal expansions without their signs | 0.07 |
| Vibrational entropy (J/(K mol of atoms)) | supercell, mesh and strain | 27.23 − 27.19 | 0.04 |
| Vibrational entropy (J/(K mol of atoms)) | the potential against DFT | 1.5R × ln 0.97 | −0.38 |
| Static bulk modulus (GPa) | supercell, mesh and strain | 18.32 − 18.21 | 0.11 |
| Static bulk modulus (GPa) | the potential against DFT | 18.21 × (1/0.97 − 1) | 0.56 |
| Bulk modulus, quasi-harmonic over volume (GPa) | the fit's range | 15.97 − 15.59 | 0.38 |
| Bulk modulus, quasi-harmonic over volume (GPa) | the potential against DFT | 15.59 × (1/0.97 − 1) | 0.48 |

A value's bar is the root of the sum of the squares of its changes, and at least one in the last place that is printed.

### The polymorph's values

| At 300 K | Value | Error bar | The bar covers |
| --- | --- | --- | --- |
| Volume expansion, first order (10⁻⁶/K) | 88.4 | ±7.5 | supercell, mesh and strain; the two theories; the potential against DFT |
| Volume expansion, quasi-harmonic over volume (10⁻⁶/K) | 94.8 | ±7.8 | the two theories; the fit's range; the potential against DFT |
| Grüneisen parameter, αBV/Cv | 0.69 | ±0.05 | supercell, mesh and strain; the two theories; the potential against DFT |
| Cp (J/(K mol of atoms)) | 21.42 | ±0.07 | supercell, mesh and strain; the expansion's bar |
| Vibrational entropy (J/(K mol of atoms)) | 27.19 | ±0.38 | supercell, mesh and strain; the potential against DFT |
| Static bulk modulus (GPa) | 18.2 | ±0.6 | supercell, mesh and strain; the potential against DFT |
| Bulk modulus, quasi-harmonic over volume (GPa) | 15.6 | ±0.6 | the fit's range; the potential against DFT |
| Cp (J/(g K)) | 0.523 | ±0.002 | supercell, mesh and strain; the expansion's bar |
| Debye temperature of the hot limit, from the mean square frequency (K) | 601 | not calculated | nothing |

The linear expansion of S3 at 300 K, to first order and in 10⁻⁶/K, is:

| Run | Along a | Along b | Along c | Least principal value | Middle | Greatest |
| --- | --- | --- | --- | --- | --- | --- |
| Main | 48.5 | 13.4 | 27.9 | −1.4 | 19.5 | 70.3 |
| Repeated with other settings | 48.6 | 8.5 | 27.0 | 4.3 | 27.6 | 53.5 |

As a test, six supercells were drawn from the harmonic phonons' own distribution of displacements, with zero-point motion. This is the rms force that the harmonic constants miss in them, as a share of the whole, at the first of 100, 300 and 600 K where it passes 40%. The test's supercell is smaller than the phonons', and has harmonic constants of its own. A large share need not shift an element's mean frequency much.

| T (K) | All atoms of S3 | F | Ga | Sb |
| --- | --- | --- | --- | --- |
| 600 | 46% | 46% | 38% | 49% |

No bar covers anharmonicity beyond the quasi-harmonic level or the functional's error. The test against DFT enters only as overall ratios of the forces in a fixed cell, and strains nothing, so the potential's error can be far over these bars, most of all in the bulk modulus. With the force constants interpolated between the supercell's own wave vectors, S3 has imaginary modes down to 0.67i THz, which are left out of any sum that meets them. At q = (0, −1/5, 0) in the conventional cell's reciprocal axes, interpolation gives 0.67i THz, and a supercell that holds that wave vector gives 0.38 THz. So that mode is an artefact of the interpolation. False softness tends to overstate the atoms' thermal motion, and makes other values that hang on the lowest modes less sure. In S3 46% of the rms force at 600 K isn't harmonic, so its values at that temperature and above are rough. No separate long-range electric term is added to the phonons, so the splitting of longitudinal from transverse optical modes is missing at Γ and rough near it. Values above room temperature assume that the phase survives.

## Thermal conductivity of the lattice of polymorph S3

The phonons here are calculated in the learned interatomic potential that was used for the structure search.

Phonons carry heat in two ways. Each mode travels as a particle until it is scattered, which gives κ = Σ c·v·v·τ/V from its heat capacity c, group velocity v and lifetime τ. Where branches lie closer together than their widths, heat also passes between them like a wave. That second part, the coherence, comes from the terms of the Green–Kubo formula that join two different branches at one wave vector, each weighted by a Lorentzian of their difference in frequency with the sum of their widths. It is negligible in simple crystals, but its share grows with temperature, and it can dominate in large or soft cells. Both need the modes' widths, and so the cubic part of the energy.

### Polymorph S3

The structure (28 atoms in the primitive cell) is at rest in the potential, and its harmonic constants come from a supercell of 2352 atoms.

#### How anharmonic it is

Six supercells were drawn at each temperature from the harmonic phonons' own distribution of displacements, with zero-point motion and without modes under 0.3 THz. The measure is the rms of the force that the harmonic constants miss, over the rms of the whole force. The test's supercell is smaller than the phonons', and has harmonic constants of its own. Perturbation theory is taken here to be rough where that passes 0.4.

| T (K) | All atoms | F | Ga | Sb |
| --- | --- | --- | --- | --- |
| 100 | 0.212 | 0.205 | 0.248 | 0.207 |
| 300 | 0.347 | 0.347 | 0.309 | 0.361 |
| 600 | 0.457 | 0.457 | 0.378 | 0.486 |

#### Third-order force constants

Each atom of the primitive cell was moved by ±0.03 Å along each axis, together with each atom within 5.47 Å of it, in a supercell of 140 atoms. That took 48,240 supercells. From the force F on a third atom, Φ = −[F(+,+) − F(+,−) − F(−,+) + F(−,−)]/(4h²), where h is the step. The constants were kept for the 31,960 ordered sets of three atoms, the first in the primitive cell, that all lie within that range of one another. They should not depend on the order of the three, and averaging over the orders changed them by 0.81%. They should also sum to zero over any one atom, since moving the whole crystal costs nothing. The cut-off breaks that rule slightly, and restoring it changed them by 0.94%.

#### Widths

A mode decays into two others, or merges with one, at a rate given by the golden rule, and its width is that rate over 2π. The sum runs over a mesh of 216 wave vectors, of which 110 are distinct, with tetrahedra for the conservation of energy. Natural isotopes add a width that doesn't depend on temperature. Widths here are full widths in THz, and a lifetime is τ = 1/(2π × width). These are the optical modes at Γ. The rule fails for a mode that is wider than its frequency, and overstates the isotopes' width in a flat branch. No separate long-range electric term is added to the phonons, so the splitting of longitudinal from transverse optical modes is missing at Γ and rough near it.

| Mode | THz | Width at 100 K | 300 K | 600 K | From isotopes | Lifetime at 300 K (ps) |
| --- | --- | --- | --- | --- | --- | --- |
| 4 | 0.72 | 0.0819 | 0.2548 | 0.5119 | 0.0000 | 0.625 |
| 5 | 1.09 | 0.0305 | 0.1010 | 0.2047 | 0.0000 | 1.58 |
| 6 | 1.48 | 0.0668 | 0.2136 | 0.4311 | 0.0000 | 0.745 |
| 7 | 1.54 | 0.0536 | 0.1745 | 0.3531 | 0.0000 | 0.912 |
| 8 | 1.65 | 0.0266 | 0.0914 | 0.1868 | 0.0000 | 1.74 |
| 9 | 1.88 | 0.0816 | 0.2633 | 0.5318 | 0.0001 | 0.604 |
| 10 | 1.95 | 0.0400 | 0.1394 | 0.2850 | 0.0001 | 1.14 |
| 11 | 2.12 | 0.0666 | 0.2201 | 0.4462 | 0.0001 | 0.723 |
| 12 | 2.28 | 0.0528 | 0.1789 | 0.3638 | 0.0001 | 0.890 |
| 13 | 2.35 | 0.0572 | 0.1915 | 0.3887 | 0.0001 | 0.831 |
| 14 | 2.49 | 0.0555 | 0.1868 | 0.3801 | 0.0001 | 0.852 |
| 15 | 2.61 | 0.0639 | 0.2209 | 0.4506 | 0.0001 | 0.720 |
| 16 | 2.75 | 0.0607 | 0.2047 | 0.4169 | 0.0001 | 0.777 |
| 17 | 3.14 | 0.0657 | 0.2226 | 0.4532 | 0.0001 | 0.715 |
| 18 | 3.33 | 0.0647 | 0.2203 | 0.4491 | 0.0002 | 0.722 |
| 19 | 3.37 | 0.0797 | 0.2704 | 0.5512 | 0.0001 | 0.588 |
| 20 | 3.46 | 0.0661 | 0.2177 | 0.4420 | 0.0003 | 0.730 |
| 21 | 3.74 | 0.0727 | 0.2552 | 0.5246 | 0.0002 | 0.623 |
| 22 | 3.80 | 0.0818 | 0.2797 | 0.5705 | 0.0001 | 0.569 |
| 23 | 3.98 | 0.0765 | 0.2640 | 0.5399 | 0.0001 | 0.603 |
| 24 | 4.18 | 0.1215 | 0.3943 | 0.7997 | 0.0000 | 0.404 |
| 25 | 4.36 | 0.1196 | 0.4139 | 0.8498 | 0.0002 | 0.384 |
| 26 | 4.50 | 0.0689 | 0.2346 | 0.4823 | 0.0002 | 0.678 |
| 27 | 4.56 | 0.1086 | 0.3578 | 0.7292 | 0.0001 | 0.445 |
| 28 | 4.71 | 0.1099 | 0.3731 | 0.7632 | 0.0000 | 0.427 |
| 29 | 4.76 | 0.0825 | 0.2843 | 0.5842 | 0.0001 | 0.560 |
| 30 | 4.88 | 0.1039 | 0.3487 | 0.7120 | 0.0000 | 0.456 |
| 31 | 4.97 | 0.1154 | 0.3996 | 0.8213 | 0.0001 | 0.398 |
| 32 | 5.04 | 0.1273 | 0.4350 | 0.8918 | 0.0001 | 0.366 |
| 33 | 5.45 | 0.1071 | 0.3620 | 0.7409 | 0.0001 | 0.440 |
| 34 | 5.75 | 0.0890 | 0.2945 | 0.6020 | 0.0006 | 0.539 |
| 35 | 5.90 | 0.1262 | 0.4365 | 0.8968 | 0.0002 | 0.364 |
| 36 | 6.07 | 0.1050 | 0.3546 | 0.7273 | 0.0001 | 0.449 |
| 37 | 6.16 | 0.1357 | 0.4595 | 0.9426 | 0.0001 | 0.346 |
| 38 | 6.37 | 0.1020 | 0.3423 | 0.7020 | 0.0002 | 0.465 |
| 39 | 6.47 | 0.1188 | 0.4045 | 0.8300 | 0.0003 | 0.393 |
| 40 | 6.58 | 0.1588 | 0.5079 | 1.0310 | 0.0001 | 0.313 |
| 41 | 6.76 | 0.1130 | 0.3721 | 0.7613 | 0.0001 | 0.428 |
| 42 | 6.92 | 0.1126 | 0.3692 | 0.7556 | 0.0000 | 0.431 |
| 43 | 7.11 | 0.1191 | 0.3891 | 0.7964 | 0.0001 | 0.409 |
| 44 | 7.41 | 0.1142 | 0.3538 | 0.7183 | 0.0003 | 0.449 |
| 45 | 7.50 | 0.1076 | 0.3215 | 0.6490 | 0.0001 | 0.495 |
| 46 | 7.63 | 0.1028 | 0.3079 | 0.6219 | 0.0001 | 0.517 |
| 47 | 7.65 | 0.1231 | 0.3675 | 0.7407 | 0.0001 | 0.433 |
| 48 | 7.79 | 0.1005 | 0.2985 | 0.6014 | 0.0002 | 0.533 |
| 49 | 7.88 | 0.0994 | 0.3193 | 0.6523 | 0.0003 | 0.498 |
| 50 | 8.15 | 0.0878 | 0.2662 | 0.5381 | 0.0001 | 0.598 |
| 51 | 8.21 | 0.1341 | 0.4159 | 0.8451 | 0.0001 | 0.383 |
| 52 | 8.47 | 0.1401 | 0.4074 | 0.8205 | 0.0001 | 0.391 |
| 53 | 8.73 | 0.1082 | 0.3143 | 0.6319 | 0.0001 | 0.506 |
| 54 | 8.80 | 0.1498 | 0.4631 | 0.9442 | 0.0001 | 0.344 |
| 55 | 8.94 | 0.1876 | 0.5353 | 1.0760 | 0.0003 | 0.297 |
| 56 | 9.25 | 0.1885 | 0.5478 | 1.1037 | 0.0013 | 0.290 |
| 57 | 9.59 | 0.2163 | 0.6042 | 1.2113 | 0.0004 | 0.263 |
| 58 | 9.80 | 0.2280 | 0.6345 | 1.2703 | 0.0002 | 0.251 |
| 59 | 10.03 | 0.1422 | 0.4010 | 0.8061 | 0.0075 | 0.390 |
| 60 | 10.31 | 0.3394 | 0.8764 | 1.7343 | 0.0000 | 0.182 |
| 61 | 10.72 | 0.2438 | 0.6626 | 1.3225 | 0.0014 | 0.240 |
| 62 | 10.86 | 0.3005 | 0.7686 | 1.5187 | 0.0003 | 0.207 |
| 63 | 11.26 | 0.2516 | 0.6942 | 1.3967 | 0.0000 | 0.229 |
| 64 | 11.55 | 0.2741 | 0.7024 | 1.3913 | 0.0000 | 0.227 |
| 65 | 11.93 | 0.3200 | 0.7925 | 1.5599 | 0.0000 | 0.201 |
| 66 | 12.51 | 0.1883 | 0.4810 | 0.9517 | 0.0002 | 0.331 |
| 67 | 12.91 | 0.3416 | 0.8367 | 1.6463 | 0.0001 | 0.190 |
| 68 | 14.18 | 0.2781 | 0.6343 | 1.2286 | 0.0000 | 0.251 |
| 69 | 14.53 | 0.2962 | 0.6556 | 1.2656 | 0.0011 | 0.242 |
| 70 | 14.90 | 0.3082 | 0.6589 | 1.2609 | 0.0011 | 0.241 |
| 71 | 15.23 | 0.2879 | 0.6090 | 1.1627 | 0.0001 | 0.261 |
| 72 | 15.41 | 0.1207 | 0.3122 | 0.6170 | 0.0000 | 0.510 |
| 73 | 15.51 | 0.1285 | 0.3297 | 0.6515 | 0.0001 | 0.483 |
| 74 | 15.78 | 0.3291 | 0.6668 | 1.2613 | 0.0001 | 0.239 |
| 75 | 16.16 | 0.1878 | 0.3730 | 0.7011 | 0.0031 | 0.423 |
| 76 | 16.99 | 0.0877 | 0.1954 | 0.3752 | 0.0003 | 0.813 |
| 77 | 17.22 | 0.1361 | 0.3014 | 0.5779 | 0.0001 | 0.528 |
| 78 | 17.31 | 0.0794 | 0.1969 | 0.3847 | 0.0003 | 0.807 |
| 79 | 17.57 | 0.2803 | 0.5219 | 0.9665 | 0.0000 | 0.305 |
| 80 | 17.95 | 0.1997 | 0.3968 | 0.7438 | 0.0003 | 0.401 |
| 81 | 18.42 | 0.1768 | 0.3403 | 0.6325 | 0.0005 | 0.467 |
| 82 | 18.51 | 0.1592 | 0.3114 | 0.5809 | 0.0007 | 0.510 |
| 83 | 18.78 | 0.1100 | 0.2193 | 0.4099 | 0.0007 | 0.723 |
| 84 | 19.45 | 0.1503 | 0.2726 | 0.4995 | 0.0013 | 0.581 |

Over the whole mesh at 300 K, with the branches numbered by frequency and the means weighted by heat capacity:

| Branch | Mean THz | Heat capacity (kJ/(m³ K)) | Mean speed (km/s) | Mean width (THz) | Particle conductivity (mW/(m K)) |
| --- | --- | --- | --- | --- | --- |
| 1 | 0.68 | 31.3 | 1.849 | 0.1143 | 305.4 |
| 2 | 0.92 | 32.6 | 1.272 | 0.1015 | 57.3 |
| 3 | 1.10 | 32.6 | 1.203 | 0.1196 | 41.3 |
| 4 | 1.29 | 32.7 | 0.942 | 0.1361 | 17.3 |
| 5 | 1.47 | 32.7 | 0.854 | 0.1387 | 12.4 |
| 6 | 1.64 | 32.6 | 0.706 | 0.1506 | 8.0 |
| 7 | 1.79 | 32.6 | 0.696 | 0.1488 | 7.2 |
| 8 | 1.93 | 32.6 | 0.573 | 0.1547 | 4.6 |
| 9 | 2.06 | 32.5 | 0.613 | 0.1619 | 5.0 |
| 10 | 2.18 | 32.5 | 0.576 | 0.1723 | 3.9 |
| 11 | 2.30 | 32.5 | 0.527 | 0.1842 | 3.2 |
| 12 | 2.42 | 32.4 | 0.536 | 0.1989 | 3.1 |
| 13 | 2.53 | 32.4 | 0.569 | 0.2021 | 3.4 |
| 14 | 2.65 | 32.3 | 0.543 | 0.2047 | 3.2 |
| 15 | 2.77 | 32.3 | 0.606 | 0.2185 | 3.6 |
| 16 | 2.91 | 32.2 | 0.622 | 0.2247 | 3.5 |
| 17 | 3.07 | 32.2 | 0.527 | 0.2334 | 2.4 |
| 18 | 3.20 | 32.1 | 0.463 | 0.2410 | 1.9 |
| 19 | 3.32 | 32.1 | 0.440 | 0.2578 | 1.5 |
| 20 | 3.46 | 32.0 | 0.408 | 0.2618 | 1.3 |
| 21 | 3.59 | 31.9 | 0.471 | 0.2639 | 1.9 |
| 22 | 3.75 | 31.9 | 0.423 | 0.2721 | 1.3 |
| 23 | 3.88 | 31.8 | 0.397 | 0.2696 | 1.2 |
| 24 | 3.99 | 31.7 | 0.445 | 0.2837 | 1.5 |
| 25 | 4.15 | 31.6 | 0.560 | 0.3051 | 2.0 |
| 26 | 4.34 | 31.5 | 0.497 | 0.3225 | 1.5 |
| 27 | 4.49 | 31.4 | 0.412 | 0.3315 | 1.0 |
| 28 | 4.61 | 31.4 | 0.396 | 0.3162 | 1.0 |
| 29 | 4.77 | 31.3 | 0.491 | 0.3435 | 1.4 |
| 30 | 4.98 | 31.1 | 0.487 | 0.3909 | 1.2 |
| 31 | 5.14 | 31.0 | 0.441 | 0.3723 | 1.1 |
| 32 | 5.35 | 30.9 | 0.550 | 0.4008 | 1.7 |
| 33 | 5.51 | 30.8 | 0.547 | 0.3744 | 1.7 |
| 34 | 5.73 | 30.6 | 0.479 | 0.3503 | 1.3 |
| 35 | 5.89 | 30.5 | 0.351 | 0.3756 | 0.7 |
| 36 | 6.05 | 30.4 | 0.457 | 0.3741 | 1.1 |
| 37 | 6.24 | 30.2 | 0.436 | 0.3530 | 1.1 |
| 38 | 6.37 | 30.1 | 0.394 | 0.3491 | 0.9 |
| 39 | 6.48 | 30.0 | 0.415 | 0.3623 | 0.9 |
| 40 | 6.65 | 29.9 | 0.465 | 0.4214 | 1.1 |
| 41 | 6.85 | 29.7 | 0.356 | 0.3759 | 0.6 |
| 42 | 7.02 | 29.6 | 0.390 | 0.3676 | 0.9 |
| 43 | 7.16 | 29.5 | 0.477 | 0.3682 | 1.2 |
| 44 | 7.33 | 29.3 | 0.456 | 0.3623 | 1.0 |
| 45 | 7.46 | 29.2 | 0.349 | 0.3587 | 0.7 |
| 46 | 7.57 | 29.1 | 0.297 | 0.3541 | 0.5 |
| 47 | 7.70 | 29.0 | 0.290 | 0.3169 | 0.5 |
| 48 | 7.82 | 28.9 | 0.381 | 0.3316 | 0.8 |
| 49 | 8.01 | 28.7 | 0.485 | 0.3144 | 1.5 |
| 50 | 8.20 | 28.5 | 0.481 | 0.3570 | 1.3 |
| 51 | 8.35 | 28.3 | 0.366 | 0.3793 | 0.7 |
| 52 | 8.54 | 28.2 | 0.481 | 0.3805 | 1.1 |
| 53 | 8.74 | 28.0 | 0.334 | 0.3792 | 0.6 |
| 54 | 8.90 | 27.8 | 0.274 | 0.4337 | 0.4 |
| 55 | 9.07 | 27.6 | 0.472 | 0.5280 | 0.8 |
| 56 | 9.28 | 27.4 | 0.644 | 0.5109 | 1.6 |
| 57 | 9.54 | 27.1 | 0.552 | 0.6051 | 0.9 |
| 58 | 9.78 | 26.9 | 0.523 | 0.6564 | 0.7 |
| 59 | 10.07 | 26.6 | 0.412 | 0.5569 | 0.6 |
| 60 | 10.39 | 26.2 | 0.391 | 0.7768 | 0.4 |
| 61 | 10.68 | 25.9 | 0.368 | 0.7114 | 0.3 |
| 62 | 10.88 | 25.7 | 0.482 | 0.7611 | 0.5 |
| 63 | 11.12 | 25.4 | 0.798 | 0.7119 | 1.6 |
| 64 | 11.48 | 25.0 | 0.683 | 0.6646 | 1.1 |
| 65 | 11.92 | 24.5 | 1.228 | 0.6713 | 3.5 |
| 66 | 12.65 | 23.6 | 0.988 | 0.6732 | 2.3 |
| 67 | 13.03 | 23.1 | 0.907 | 0.6711 | 2.1 |
| 68 | 14.35 | 21.5 | 0.520 | 0.6258 | 0.8 |
| 69 | 14.58 | 21.3 | 0.590 | 0.6024 | 0.9 |
| 70 | 14.80 | 21.0 | 0.364 | 0.5934 | 0.4 |
| 71 | 15.07 | 20.7 | 0.313 | 0.5855 | 0.4 |
| 72 | 15.58 | 20.0 | 0.455 | 0.3746 | 1.1 |
| 73 | 15.89 | 19.7 | 0.834 | 0.3575 | 3.5 |
| 74 | 16.10 | 19.4 | 0.809 | 0.3917 | 2.4 |
| 75 | 16.39 | 19.1 | 0.994 | 0.3566 | 5.1 |
| 76 | 16.94 | 18.4 | 0.543 | 0.2199 | 1.6 |
| 77 | 17.20 | 18.1 | 0.671 | 0.2810 | 2.4 |
| 78 | 17.41 | 17.8 | 0.436 | 0.4850 | 1.7 |
| 79 | 17.85 | 17.3 | 0.426 | 0.4535 | 0.6 |
| 80 | 18.25 | 16.9 | 0.560 | 0.3259 | 1.7 |
| 81 | 18.46 | 16.6 | 0.363 | 0.2653 | 0.6 |
| 82 | 18.72 | 16.3 | 0.539 | 0.2321 | 1.5 |
| 83 | 18.96 | 16.1 | 0.630 | 0.1969 | 2.7 |
| 84 | 19.49 | 15.5 | 0.607 | 0.2467 | 1.7 |

The heat capacity comes to 2.32 MJ/(m³ K), and the last column to 0.572 W/(m K). The mean mode moves at 0.56 km/s and has a width of 0.35 THz, against a mean spacing between branches of 19.92/84 = 0.24 THz. Weighted by the particle conductivity, the median speed is 4.93 km/s, the median lifetime 2.3 ps and the median mean free path 9.8 nm.

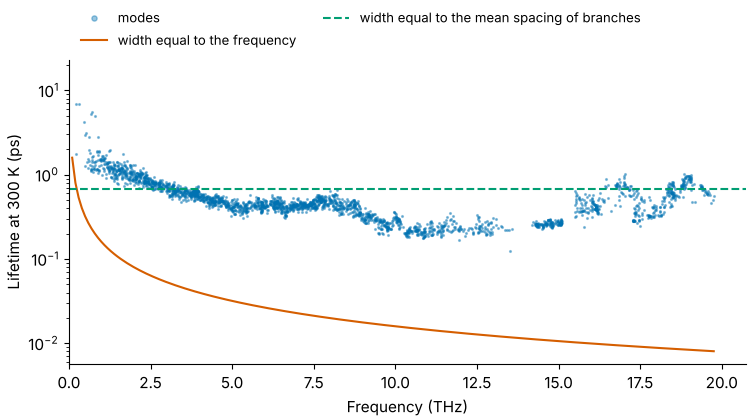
The lifetimes at 300 K of 2,500 modes of S3, picked at random from the mesh's distinct wave vectors. Modes below the dashed line overlap their neighbours, as do some above it where branches crowd. Below the solid line a mode would hardly oscillate, and none of those drawn lies there.

#### The conductivity

Conductivities are in W/(m K). x, y and z are the Cartesian axes in which the conventional cell's unit vectors are a = (1.000, 0.000, −0.002), b = (0.030, 1.000, −0.001), c = (0.025, 0.091, 0.996).

| T (K) | xx | yy | zz | yz | xz | xy | Mean as particles | Mean between branches | Mean in total | Width ÷ frequency, capped at 100%, mean by heat capacity |
| --- | --- | --- | --- | --- | --- | --- | --- | --- | --- | --- |
| 50 | 2.494 | 4.199 | 3.577 | 1.575 | 0.410 | −0.702 | 3.359 | 0.065 | 3.423 | 1.2% |
| 100 | 1.328 | 2.230 | 1.951 | 0.680 | 0.191 | −0.352 | 1.624 | 0.212 | 1.836 | 2.3% |
| 150 | 1.029 | 1.716 | 1.552 | 0.415 | 0.133 | −0.262 | 1.092 | 0.340 | 1.432 | 3.4% |
| 200 | 0.912 | 1.502 | 1.391 | 0.286 | 0.109 | −0.225 | 0.833 | 0.435 | 1.268 | 4.4% |
| 300 | 0.816 | 1.311 | 1.258 | 0.160 | 0.087 | −0.188 | 0.572 | 0.556 | 1.128 | 6.4% |
| 400 | 0.774 | 1.219 | 1.199 | 0.099 | 0.076 | −0.167 | 0.437 | 0.627 | 1.064 | 8.3% |
| 500 | 0.752 | 1.164 | 1.167 | 0.064 | 0.068 | −0.152 | 0.353 | 0.675 | 1.028 | 10.3% |
| 600 | 0.739 | 1.128 | 1.147 | 0.042 | 0.061 | −0.140 | 0.296 | 0.709 | 1.005 | 12.3% |
| 750 | 0.729 | 1.094 | 1.128 | 0.022 | 0.054 | −0.127 | 0.238 | 0.746 | 0.984 | 15.2% |
| 900 | 0.726 | 1.072 | 1.117 | 0.011 | 0.047 | −0.116 | 0.199 | 0.773 | 0.972 | 18.2% |

At 300 K the principal values are 0.718, 1.21 and 1.46, and the terms between branches give 49% of the mean. From 300 to 600 K the mean goes as T to the power −0.17, where particles with a classical heat capacity would give −1. The value at 50 K hangs on few modes, and is the least sure.

With the heat capacity C, the mean conductivity gives the diffusivity κ/C, which sets how fast a change of temperature spreads, and the effusivity √(κC), which sets how much heat a surface takes up.

| T (K) | κ (W/(m K)) | C (MJ/(m³ K)) | Diffusivity (mm²/s) | Effusivity (W √s/(m² K)) |
| --- | --- | --- | --- | --- |
| 100 | 1.84 | 1.24 | 1.48 | 1510 |
| 300 | 1.13 | 2.32 | 0.486 | 1620 |
| 600 | 1.00 | 2.63 | 0.383 | 1620 |

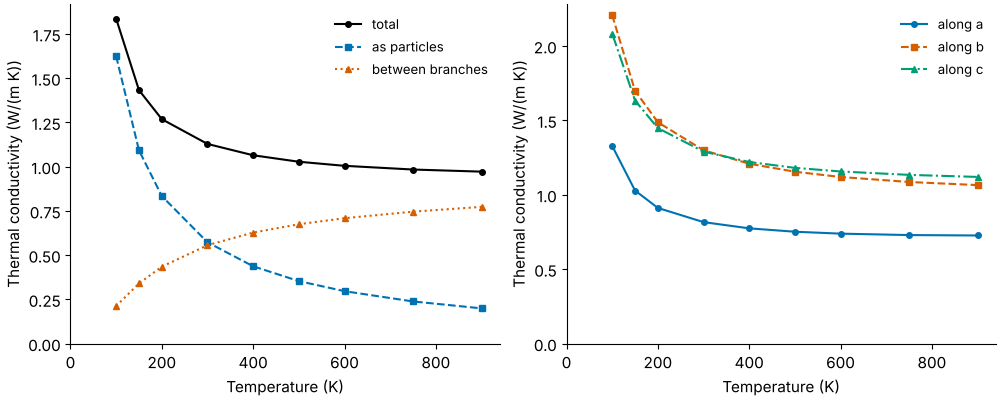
The lattice's thermal conductivity of S3, from the first run (on a mesh, with Lorentzian lines), as the mean over directions with its two parts (left), and in total along the conventional cell's axes (right).

#### Which phonons carry it

| Frequency (THz) | Particle conductivity at 300 K (mW/(m K)) |
| --- | --- |
| 0.00 to 0.99 | 383.7 |
| 0.99 to 1.98 | 70.3 |
| 1.98 to 2.98 | 27.6 |
| 2.98 to 3.97 | 12.7 |
| 3.97 to 4.96 | 8.6 |
| 4.96 to 5.95 | 7.3 |
| 5.95 to 6.95 | 5.7 |
| 6.95 to 7.94 | 5.8 |
| 7.94 to 8.93 | 5.2 |
| 8.93 to 9.92 | 4.1 |
| 9.92 to 10.91 | 1.7 |
| 10.91 to 11.91 | 3.9 |
| 11.91 to 12.90 | 5.2 |
| 12.90 to 13.89 | 1.7 |
| 13.89 to 14.88 | 1.8 |
| 14.88 to 15.88 | 4.6 |
| 15.88 to 16.87 | 8.3 |
| 16.87 to 17.86 | 5.8 |
| 17.86 to 18.85 | 4.2 |
| 18.85 to 19.84 | 4.2 |

| Mean free path up to (nm) | Share of the particle conductivity |
| --- | --- |
| 0.12 | 0.6% |
| 0.24 | 3.9% |
| 0.48 | 12.2% |
| 0.96 | 21.4% |
| 1.9 | 29.7% |
| 3.9 | 38.1% |
| 7.7 | 44.8% |
| 15 | 51.9% |
| 31 | 60.7% |
| 62 | 77.2% |

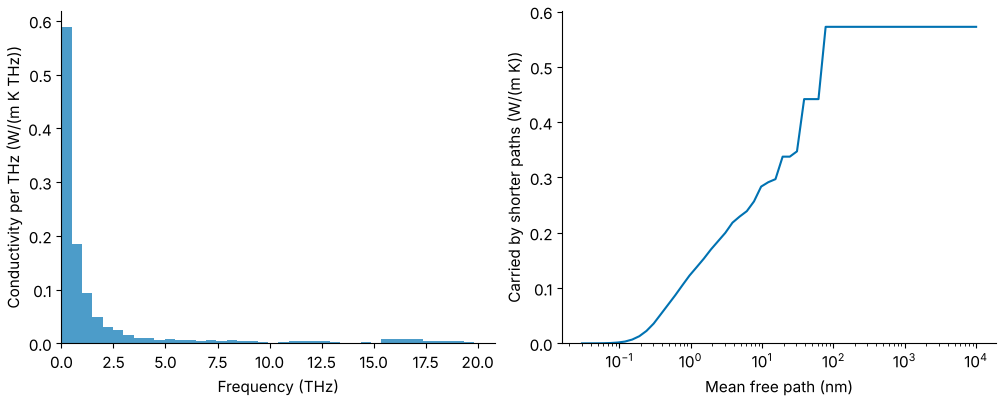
Which phonons of S3 carry the particle part of the conductivity at 300 K, by frequency (left) and accumulated over mean free path (right). Half of it comes from under 0.3 THz, and half from paths shorter than 9.8 nm.

Walls a distance L apart add a rate of about v/L to each mode. This is the mean conductivity with them, taking the terms between branches as unchanged, beside that of an isotopically pure crystal.

| T (K) | Large crystal | L = 10 nm | L = 30 nm | L = 100 nm | L = 1,000 nm | No isotopes |
| --- | --- | --- | --- | --- | --- | --- |
| 100 | 1.84 | 0.716 | 0.961 | 1.27 | 1.72 | 1.84 |
| 300 | 1.13 | 0.852 | 0.942 | 1.03 | 1.11 | 1.13 |
| 600 | 1.00 | 0.895 | 0.940 | 0.977 | 1.00 | 1.00 |

#### Convergence

At 300 K, as means over directions in W/(m K):

| Run | Wave vectors | Range of the constants (Å) | As particles | Between branches | Total |
| --- | --- | --- | --- | --- | --- |
| Main | 216 | 5.47 | 0.572 | 0.556 | 1.128 |
| Coarser mesh | 84 | 5.47 | 0.389 | 0.534 | 0.923 |
| Coarser mesh and shorter range | 84 | 4.49 | 0.369 | 0.540 | 0.909 |

The bar below also uses the test against r²SCAN+rVV10 that was made for the thermal expansion, in which the potential's harmonic forces were 0.97 times DFT's, and its anharmonic ones 0.97 times.

The runs' differences give an error bar on the mean at 300 K. Where the finer mesh gives more, what a mesh misses is taken to go as its spacing. The particle part goes as the harmonic constants to the power 3.5, over the square of the cubic ones, and the coherence roughly as the root of the harmonic ones. Scaling each set to match DFT's forces gives the last two rows.

| Source | Arithmetic | Change (W/(m K)) |
| --- | --- | --- |
| Mesh, carried on to an endless one | (1.128 − 0.923)/(∛(216/84) − 1) | 0.554 |
| Range of the constants | 0.909 − 0.923 | −0.014 |
| The potential against DFT, in the particle part | 0.572 × (0.97²/0.97^3.5 − 1) | 0.027 |
| The potential against DFT, in the coherence | 0.556 × (1/√0.97 − 1) | 0.009 |

The root of the sum of their squares is 0.555 W/(m K).

A finite mesh misses the longest sound waves, and relaxation times treat collisions that keep the crystal momentum as if they resisted the flow. Both tend to make the value too low, and leaving out four-phonon scattering and defects makes it too high.

### The polymorph's values

At 300 K the mean is 1.1 ± 0.6 W/(m K). That bar is the mean's alone, and covers the mesh and the range of the third-order constants, and the potential's difference from DFT. It doesn't cover the harmonic supercell's size, four-phonon scattering, the shift of frequencies with temperature or defects, which may matter more.

At 300 K S3 conducts 0.816, 1.30 and 1.29 W/(m K) along its conventional axes a, b and c. Half of its particle part comes from mean free paths under 9.8 nm, and grains of 30 nm would bring the mean down to 0.942 W/(m K).

In S3 a coarser mesh changes the value at 300 K by −18%, so it isn't converged to better than that. In S3 a single mode and its images carry 23% of the particle part, which a finer mesh may change. With the force constants interpolated between the supercell's own wave vectors, S3 has imaginary modes down to 0.67i THz, which are left out of any sum that meets them. At q = (0, −1/5, 0) in the conventional cell's reciprocal axes, interpolation gives 0.67i THz, and a supercell that holds that wave vector gives 0.38 THz. So that mode is an artefact of the interpolation. False softness tends to overstate the atoms' thermal motion, and makes other values that hang on the lowest modes less sure. In S3 46% of the rms force at 600 K isn't harmonic, so its values at that temperature and above are rough. No separate long-range electric term is added to the phonons, so the splitting of longitudinal from transverse optical modes is missing at Γ and rough near it. The values are for a perfect crystal, and assume that the phase survives at each temperature.

The terms between branches here have Lorentzian lines, which overstate the pairs of modes that lie far apart in frequency. A rough test took the modes as damped oscillators instead, with 16 wave vectors, a small supercell and the widths found before. At 300 K it lowers the mean conductivity of S3 by 6%, or 6% in the worst direction. So the values with Lorentzians are probably too high by about that much, which their bars don't cover.

Further known sources of error: the Lorentzian lines, which overstate the terms between branches.

## Inelastic neutron scattering of polymorph S3

The phonons here are calculated in the learned interatomic potential that was used for the structure search.

A neutron that creates a phonon loses that phonon's energy, so the scattering at each momentum transfer Q maps the spectrum. For one mode of angular frequency ω and eigenvector e, the strength is |Σ b·exp(−Q·U·Q/2)·(Q·e)/√m|²·(n + 1)·ħ/(2ω). Σ runs over the primitive cell's N atoms, b is the natural element's coherent scattering length in pymatgen's table, U the atom's mean square displacement, m its mass and n the mode's occupation. The dynamical matrix is taken at Q with the atoms' positions in its phases, so e already holds the phase factor through which the atoms interfere. S(Q, E) is the sum of the strengths in an energy bin, averaged over the directions of Q, and divided by N and by the bin's width. Modes under 0.1 THz are left out.

### Polymorph S3

The phonons are the learned potential's, from a supercell of 2352 atoms. In each of 40 shells of Q, 0.25 1/Å thick, 100 vectors were drawn at random. The table gives S(Q, E) in thousandths of fm² per meV and atom, averaged over ranges of Q in 1/Å. Empty rows are skipped. Below the optical modes the scattering comes from few of the vectors, and is the least sure. Warming fills the low modes, but its thermal factor also weakens every one-phonon line, so the warm spectrum can lie under the cold one at high energies.

| Energy (meV) | 20 K, Q 0 to 2 | 20 K, Q 2 to 4 | 20 K, Q 4 to 6 | 20 K, Q 6 to 8 | 20 K, Q 8 to 10 | 300 K, Q 2 to 10 |
| --- | --- | --- | --- | --- | --- | --- |
| 0.0 to 2.1 | 2.7 | 24.7 | 90.7 | 132.4 | 128.0 | 422.8 |
| 2.1 to 4.3 | 5.5 | 66.3 | 159.0 | 293.6 | 373.9 | 581.3 |
| 4.3 to 6.4 | 4.4 | 51.9 | 119.5 | 228.0 | 294.8 | 326.4 |
| 6.4 to 8.6 | 4.6 | 47.1 | 117.8 | 214.4 | 280.7 | 239.5 |
| 8.6 to 10.7 | 4.2 | 49.2 | 119.8 | 203.2 | 263.8 | 188.5 |
| 10.7 to 12.9 | 3.2 | 37.9 | 91.5 | 156.4 | 206.2 | 122.4 |
| 12.9 to 15.0 | 3.0 | 34.6 | 80.7 | 148.5 | 194.1 | 97.2 |
| 15.0 to 17.1 | 2.5 | 31.4 | 76.5 | 131.0 | 175.6 | 81.8 |
| 17.1 to 19.3 | 2.4 | 26.5 | 61.2 | 106.7 | 143.2 | 58.3 |
| 19.3 to 21.4 | 2.1 | 21.3 | 54.7 | 91.2 | 123.3 | 49.0 |
| 21.4 to 23.6 | 1.7 | 17.0 | 43.5 | 72.6 | 96.1 | 36.7 |
| 23.6 to 25.7 | 2.0 | 20.0 | 47.3 | 83.5 | 109.1 | 39.3 |
| 25.7 to 27.9 | 2.6 | 20.9 | 51.5 | 85.7 | 124.5 | 41.1 |
| 27.9 to 30.0 | 2.4 | 16.2 | 39.5 | 71.4 | 98.2 | 29.7 |
| 30.0 to 32.1 | 3.5 | 19.0 | 48.2 | 81.2 | 113.7 | 32.4 |
| 32.1 to 34.3 | 2.3 | 12.1 | 31.4 | 54.7 | 71.3 | 20.8 |
| 34.3 to 36.4 | 2.8 | 12.9 | 32.0 | 54.6 | 80.9 | 22.4 |
| 36.4 to 38.6 | 2.0 | 10.6 | 26.1 | 45.4 | 64.5 | 18.9 |
| 38.6 to 40.7 | 1.6 | 7.9 | 20.4 | 37.9 | 50.7 | 14.9 |
| 40.7 to 42.8 | 0.9 | 5.3 | 12.8 | 24.9 | 32.7 | 9.7 |
| 42.8 to 45.0 | 1.4 | 7.9 | 19.2 | 32.8 | 45.9 | 12.5 |
| 45.0 to 47.1 | 1.0 | 5.7 | 14.6 | 26.2 | 37.9 | 10.4 |
| 47.1 to 49.3 | 0.6 | 4.5 | 12.4 | 21.4 | 29.3 | 9.1 |
| 49.3 to 51.4 | 0.2 | 1.7 | 4.3 | 7.2 | 10.8 | 3.2 |
| 51.4 to 53.6 | 0.4 | 4.0 | 10.3 | 19.7 | 24.9 | 8.1 |
| 53.6 to 55.7 | 0.2 | 1.7 | 4.3 | 7.1 | 11.5 | 3.3 |
| 55.7 to 57.8 | 0.0 | 0.1 | 0.5 | 1.1 | 1.2 | 0.4 |
| 57.8 to 60.0 | 0.6 | 3.2 | 7.9 | 12.3 | 22.9 | 5.8 |
| 60.0 to 62.1 | 0.9 | 5.3 | 13.5 | 22.7 | 35.6 | 9.9 |
| 62.1 to 64.3 | 0.6 | 2.8 | 7.3 | 12.3 | 18.9 | 5.1 |
| 64.3 to 66.4 | 1.0 | 4.7 | 12.5 | 19.5 | 33.4 | 8.3 |
| 66.4 to 68.6 | 0.7 | 3.5 | 9.3 | 14.1 | 24.6 | 6.4 |
| 68.6 to 70.7 | 0.4 | 3.0 | 8.3 | 12.4 | 19.4 | 4.5 |
| 70.7 to 72.8 | 0.9 | 3.9 | 10.5 | 18.7 | 26.9 | 6.8 |
| 72.8 to 75.0 | 0.6 | 2.3 | 6.6 | 11.0 | 15.3 | 4.2 |
| 75.0 to 77.1 | 1.0 | 4.2 | 11.3 | 18.4 | 28.6 | 6.5 |
| 77.1 to 79.3 | 0.8 | 3.4 | 8.0 | 14.0 | 22.0 | 4.7 |
| 79.3 to 81.4 | 0.4 | 1.6 | 4.5 | 8.0 | 13.0 | 3.1 |
| 81.4 to 83.6 | 0.1 | 0.2 | 0.3 | 0.7 | 0.7 | 0.2 |

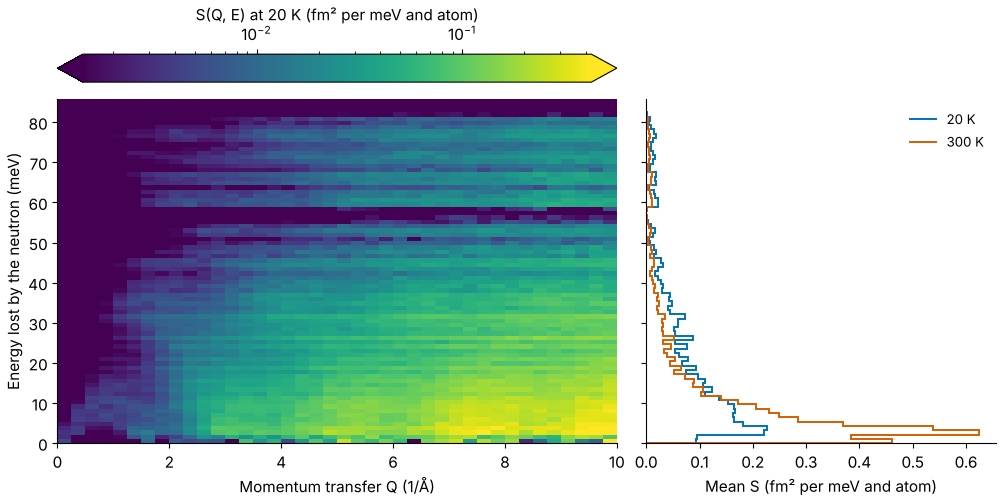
The coherent one-phonon scattering by a powder of S3 at 20 K (left, on a logarithmic scale), and its mean over Q from 2 to 10 1/Å at two temperatures (right). The speckle comes from sampling 100 vectors in each shell of Q.

These are the peaks of the mean spectrum at 20 K. A peak is a bin, 1.07 meV wide, that stands over three combined standard errors above the dip between it and any higher one. The search starts after the first bin that lies wholly above 0.1 THz, and at most the ten highest are listed.

| Energy (meV) | THz | S (fm² per meV and atom) | Standard error of S over ten batches of directions |
| --- | --- | --- | --- |
| 3.7 | 0.91 | 0.2258 | ±0.0097 |
| 13.4 | 3.24 | 0.1233 | ±0.0024 |
| 18.7 | 4.53 | 0.0941 | ±0.0016 |
| 20.9 | 5.05 | 0.0784 | ±0.0014 |
| 24.1 | 5.83 | 0.0758 | ±0.0011 |
| 26.2 | 6.35 | 0.0877 | ±0.0018 |
| 31.6 | 7.64 | 0.0721 | ±0.0013 |
| 34.8 | 8.42 | 0.0481 | ±0.0007 |
| 44.5 | 10.75 | 0.0314 | ±0.0005 |
| 60.5 | 14.63 | 0.0225 | ±0.0005 |

### Limits

As a test, six supercells were drawn from the harmonic phonons' own distribution of displacements, with zero-point motion. This is the rms force that the harmonic constants miss in them, as a share of the whole, at the first of 100, 300 and 600 K where it passes 40%. The test's supercell is smaller than the phonons', and has harmonic constants of its own. A large share need not shift an element's mean frequency much.

| T (K) | All atoms of S3 | F | Ga | Sb |
| --- | --- | --- | --- | --- |
| 600 | 46% | 46% | 38% | 49% |

The bars cover the sampling alone. Incoherent scattering, absorption, scattering by several phonons and the modes' widths are left out, as is which Q and E an instrument can reach. With the force constants interpolated between the supercell's own wave vectors, S3 has imaginary modes down to 0.67i THz, which are left out of any sum that meets them. At q = (0, −1/5, 0) in the conventional cell's reciprocal axes, interpolation gives 0.67i THz, and a supercell that holds that wave vector gives 0.38 THz. So that mode is an artefact of the interpolation. False softness tends to overstate the atoms' thermal motion, and makes other values that hang on the lowest modes less sure. In S3 46% of the rms force at 600 K isn't harmonic, so its values at that temperature and above are rough. No separate long-range electric term is added to the phonons, so the splitting of longitudinal from transverse optical modes is missing at Γ and rough near it.

## Powder patterns and thermal motion of polymorph S3

DFT here is VASP in r²SCAN+rVV10.

The phonons here are calculated in the learned interatomic potential that was used for the structure search.

A powder pattern is how a laboratory would recognise the phase. The lines' places follow from the cell by Bragg's law, λ = 2d sin θ, and their strengths from the structure factor F = Σ f·exp(−2π² g·U·g)·exp(2πi g·r), summed over the atoms. Here g is the reciprocal vector of length 1/d, r an atom's place, U its tensor of mean square displacements, and f its scattering strength. For X-rays f starts at the atomic number and falls with sin θ/λ, and for neutrons it's a fixed length, which doesn't grow with the atomic number. Both come from standard tables for neutral, natural atoms. The wavelength is set to λ = 1.5406 Å (copper Kα₁) throughout.

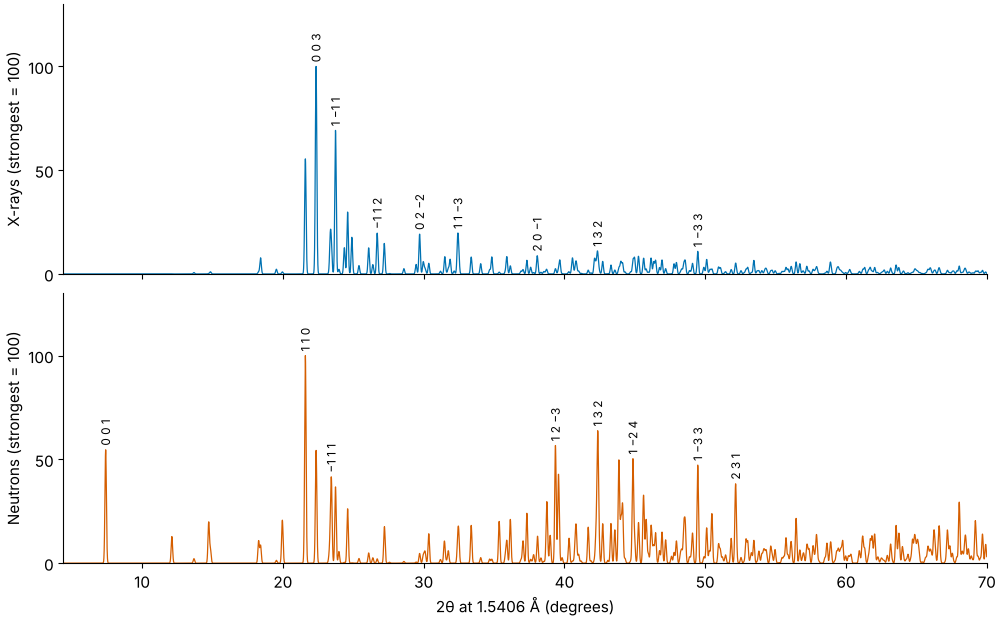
The calculated powder pattern of S3, for X-rays (top) and neutrons (bottom). Lines are given a full width of 0.12°, and some strong peaks are labelled, in the conventional cell of S3, by the reflection that adds the most at their top.

### Polymorph S3

DFT's static cell, in P1, has a = 4.781, b = 7.297 and c = 11.842 Å, with α = 85.2°, β = 89.5° and γ = 88.4°. The thermal strain comes from the learned potential's phonons in twelve strained cells. To first order it is the elastic compliance times Σ E·γ/V, where E is a mode's energy with its zero-point part, γ its Grüneisen tensor and V the volume. At 300 K that gives 1.59%, 0.46% and 1.05% along a, b and c. The cell then has a = 4.856, b = 7.331 and c = 11.965 Å, with α = 85.2°, β = 88.1° and γ = 87.7°, which is 3.0% larger in volume. The fractional coordinates are left as DFT's.

#### Thermal motion

An atom of mass m has U = Σ E·e·e*/(m·ω²), averaged over the mesh's wave vectors and summed over the branches, where E is a mode's energy with its zero-point part and e the atom's part of its eigenvector. These come from the learned potential's harmonic phonons, on a mesh of 12×8×6. A finite mesh misses a little of the longest waves' motion. At 300 K the distinct sites have the following, in Å², with B = 8π²U for the mean.

| Element and Wyckoff letter | x | y | z | Least U | Middle | Greatest | Mean U | B |
| --- | --- | --- | --- | --- | --- | --- | --- | --- |
| F a | 0.5970 | 0.0449 | 0.1701 | 0.0129 | 0.0206 | 0.1166 | 0.0500 | 3.95 |
| F a | 0.3410 | 0.5803 | 0.2012 | 0.0142 | 0.0297 | 0.0455 | 0.0298 | 2.35 |
| F a | 0.1251 | 0.2975 | 0.1175 | 0.0186 | 0.0203 | 0.0500 | 0.0296 | 2.34 |
| F a | 0.5126 | 0.8162 | 0.0141 | 0.0199 | 0.0256 | 0.0481 | 0.0312 | 2.46 |
| F a | 0.3970 | 0.0029 | 0.7554 | 0.0167 | 0.0205 | 0.0367 | 0.0246 | 1.94 |
| F a | 0.8651 | 0.6492 | 0.6939 | 0.0122 | 0.0183 | 0.0214 | 0.0173 | 1.37 |
| F a | 0.2999 | 0.7503 | 0.5992 | 0.0121 | 0.0160 | 0.0235 | 0.0172 | 1.36 |
| F a | 0.6210 | 0.1640 | 0.9548 | 0.0144 | 0.0275 | 0.0453 | 0.0291 | 2.29 |
| F a | 0.4009 | 0.2577 | 0.3192 | 0.0153 | 0.0221 | 0.0387 | 0.0254 | 2.00 |
| F a | 0.9049 | 0.9066 | 0.8535 | 0.0117 | 0.0247 | 0.0386 | 0.0250 | 1.97 |
| F a | 0.1178 | 0.3222 | 0.8895 | 0.0188 | 0.0355 | 0.0474 | 0.0339 | 2.67 |
| F a | 0.9914 | 0.6152 | 0.0108 | 0.0170 | 0.0257 | 0.0475 | 0.0300 | 2.37 |
| F a | 0.7698 | 0.4066 | 0.5258 | 0.0154 | 0.0224 | 0.0385 | 0.0255 | 2.01 |
| F a | 0.2367 | 0.5473 | 0.4212 | 0.0125 | 0.0264 | 0.0280 | 0.0223 | 1.76 |
| F a | 0.8139 | 0.7669 | 0.4758 | 0.0128 | 0.0266 | 0.0408 | 0.0267 | 2.11 |
| F a | 0.4716 | 0.1124 | 0.5385 | 0.0144 | 0.0212 | 0.0327 | 0.0228 | 1.80 |
| F a | 0.2277 | 0.3826 | 0.6394 | 0.0126 | 0.0260 | 0.0375 | 0.0254 | 2.00 |
| F a | 0.9307 | 0.0182 | 0.6399 | 0.0129 | 0.0212 | 0.0358 | 0.0233 | 1.84 |
| F a | 0.8455 | 0.7565 | 0.2560 | 0.0139 | 0.0317 | 0.0598 | 0.0351 | 2.77 |
| F a | 0.3254 | 0.6496 | 0.8248 | 0.0136 | 0.0237 | 0.0347 | 0.0240 | 1.90 |
| F a | 0.9157 | 0.0749 | 0.3511 | 0.0165 | 0.0296 | 0.0566 | 0.0342 | 2.70 |
| Ga a | 0.0355 | 0.5813 | 0.5549 | 0.0115 | 0.0125 | 0.0164 | 0.0135 | 1.06 |
| Ga a | 0.1237 | 0.8302 | 0.7334 | 0.0113 | 0.0124 | 0.0172 | 0.0136 | 1.08 |
| Sb a | 0.8411 | 0.9602 | 0.0282 | 0.0124 | 0.0159 | 0.0298 | 0.0193 | 1.53 |
| Sb a | 0.3337 | 0.4726 | 0.9802 | 0.0118 | 0.0154 | 0.0260 | 0.0177 | 1.40 |
| Sb a | 0.5968 | 0.9207 | 0.3396 | 0.0127 | 0.0176 | 0.0198 | 0.0167 | 1.32 |
| Sb a | 0.0765 | 0.4135 | 0.2774 | 0.0122 | 0.0165 | 0.0204 | 0.0164 | 1.29 |
| Sb a | 0.6144 | 0.2204 | 0.6669 | 0.0118 | 0.0133 | 0.0185 | 0.0146 | 1.15 |

| T (K) | Mean U of F | Mean U of Ga | Mean U of Sb |
| --- | --- | --- | --- |
| 0 | 0.0050 | 0.0017 | 0.0017 |
| 100 | 0.0107 | 0.0049 | 0.0059 |
| 200 | 0.0190 | 0.0092 | 0.0114 |
| 300 | 0.0277 | 0.0135 | 0.0169 |
| 400 | 0.0366 | 0.0179 | 0.0225 |
| 600 | 0.0545 | 0.0268 | 0.0337 |
| 900 | 0.0814 | 0.0401 | 0.0505 |

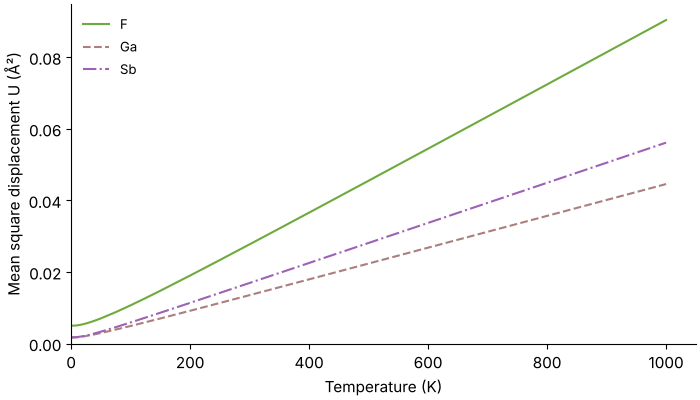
The harmonic mean square displacement along one direction in S3, averaged over directions and over each element's atoms. What remains at 0 K is zero-point motion.

#### The strongest X-ray line, worked through

For 1 −1 1, d = 3.7453 Å, so 2θ = 23.74° and sin θ/λ = 0.1335 per Å. Each element's sum is over its atoms in the calculated cell of 28, and holds their phases and thermal factors.

| Element | f (electrons) | Sum, real part | Imaginary part |
| --- | --- | --- | --- |
| F | 7.82 | −0.741 | −0.903 |
| Ga | 27.40 | 1.945 | 0.221 |
| Sb | 45.12 | 4.150 | −1.248 |

Adding f times each sum gives |F| = 241.6 electrons. The line's strength is |F|² times the number of equivalent reflections, 2, times the Lorentz and polarisation factor (1 + cos²2θ)/(sin²θ·cos θ) = 44.4. Neutrons have the same form without the factor 1 + cos²2θ.

#### Lines

From 2θ = 3.1° to 70°, 309 distinct reflections reach 1% of the strongest for X-rays or for neutrons. These are the 150 strongest. Reflections that overlap are listed apart.

| h k l | d (Å) | 2θ (°) | Equivalents | X-ray F (electrons) | X-ray strength (strongest = 100) | Neutron F (fm) | Neutron strength (strongest = 100) |
| --- | --- | --- | --- | --- | --- | --- | --- |
| 0 0 1 | 11.9176 | 7.41 | 2 | 2.0 | 0.1 | 13.4 | 54.6 |
| 0 1 0 | 7.2999 | 12.11 | 2 | 3.5 | 0.1 | 10.6 | 12.8 |
| 0 1 −1 | 6.0089 | 14.73 | 2 | 7.9 | 0.3 | 15.9 | 19.6 |
| 0 0 2 | 5.9588 | 14.85 | 2 | 18.3 | 1.5 | 9.2 | 6.4 |
| 1 0 0 | 4.8503 | 18.28 | 2 | 22.2 | 1.5 | 14.5 | 10.7 |
| 0 1 2 | 4.8140 | 18.42 | 2 | 62.1 | 11.2 | 13.0 | 8.5 |
| 1 0 −1 | 4.4465 | 19.95 | 2 | 19.0 | 0.9 | 17.5 | 13.1 |
| 0 1 −2 | 4.4408 | 19.98 | 2 | 15.5 | 0.6 | 13.9 | 8.2 |
| 1 1 0 | 4.1115 | 21.60 | 2 | 196.0 | 80.1 | 52.3 | 100.0 |
| 1 1 1 | 3.9754 | 22.35 | 2 | 161.7 | 50.8 | 18.6 | 11.8 |
| 0 0 3 | 3.9725 | 22.36 | 2 | 190.0 | 70.0 | 26.4 | 23.9 |
| 1 −1 0 | 3.9718 | 22.37 | 2 | 115.2 | 25.7 | 23.7 | 19.2 |
| 1 1 −1 | 3.8038 | 23.37 | 2 | 116.7 | 24.1 | 19.2 | 11.6 |
| −1 1 1 | 3.7912 | 23.45 | 2 | 97.9 | 16.9 | 34.7 | 37.6 |
| 1 −1 1 | 3.7453 | 23.74 | 2 | 241.6 | 100.0 | 34.7 | 36.8 |
| 1 0 −2 | 3.7080 | 23.98 | 2 | 43.9 | 3.2 | 13.7 | 5.6 |
| 0 2 0 | 3.6499 | 24.37 | 2 | 106.2 | 18.3 | 3.7 | 0.4 |
| 0 1 3 | 3.6163 | 24.60 | 2 | 164.7 | 43.1 | 30.3 | 26.2 |
| 0 2 1 | 3.5731 | 24.90 | 2 | 128.3 | 25.5 | 2.2 | 0.1 |
| 1 1 2 | 3.5033 | 25.40 | 2 | 62.6 | 5.8 | 9.2 | 2.2 |
| 0 2 −1 | 3.4123 | 26.09 | 2 | 113.8 | 18.2 | 13.9 | 4.9 |
| 0 1 −3 | 3.3748 | 26.39 | 2 | 69.0 | 6.5 | 10.2 | 2.6 |
| −1 1 2 | 3.3364 | 26.70 | 2 | 145.8 | 28.4 | 9.2 | 2.1 |
| 1 1 −2 | 3.2764 | 27.20 | 2 | 110.3 | 15.6 | 4.1 | 0.4 |
| 1 −1 2 | 3.2744 | 27.21 | 2 | 67.5 | 5.8 | 27.1 | 17.2 |
| 1 0 −3 | 3.0294 | 29.46 | 2 | 78.2 | 6.6 | 5.2 | 0.5 |
| 0 2 −2 | 3.0044 | 29.71 | 2 | 161.3 | 27.7 | 15.3 | 4.7 |
| 0 0 4 | 2.9794 | 29.97 | 2 | 87.9 | 8.1 | 13.3 | 3.4 |
| 1 2 1 | 2.9416 | 30.36 | 2 | 85.6 | 7.4 | 27.3 | 14.2 |
| 0 1 4 | 2.8414 | 31.46 | 2 | 15.8 | 0.2 | 20.2 | 7.3 |
| −1 1 3 | 2.8377 | 31.50 | 2 | 112.3 | 11.8 | 15.3 | 4.2 |
| −1 2 1 | 2.8161 | 31.75 | 2 | 63.6 | 3.7 | 18.4 | 5.9 |
| 0 2 3 | 2.8050 | 31.88 | 2 | 105.1 | 10.1 | 2.1 | 0.1 |
| 1 1 −3 | 2.7599 | 32.41 | 2 | 159.4 | 22.4 | 22.0 | 8.2 |
| 1 2 2 | 2.7537 | 32.49 | 2 | 120.2 | 12.7 | 26.3 | 11.6 |
| 0 1 −4 | 2.6825 | 33.38 | 2 | 119.1 | 11.8 | 33.7 | 18.2 |
| −1 2 2 | 2.6309 | 34.05 | 2 | 94.9 | 7.2 | 13.2 | 2.7 |
| 1 0 4 | 2.5731 | 34.84 | 2 | 116.7 | 10.3 | 10.4 | 1.6 |
| 1 −2 2 | 2.5362 | 35.36 | 2 | 41.8 | 1.3 | 37.4 | 20.1 |
| 1 1 4 | 2.4990 | 35.91 | 2 | 129.2 | 11.8 | 27.3 | 10.4 |
| 1 2 3 | 2.4824 | 36.15 | 2 | 89.9 | 5.6 | 39.1 | 21.1 |
| 0 3 1 | 2.4235 | 37.07 | 2 | 53.4 | 1.9 | 24.3 | 7.8 |
| 0 2 4 | 2.4070 | 37.33 | 2 | 113.3 | 8.3 | 14.3 | 2.6 |
| −1 1 4 | 2.4070 | 37.33 | 2 | 42.7 | 1.2 | 40.5 | 21.4 |
| 2 0 −1 | 2.3627 | 38.05 | 2 | 119.1 | 8.8 | 12.5 | 2.0 |
| 1 −1 4 | 2.3605 | 38.09 | 2 | 87.0 | 4.7 | 30.2 | 11.5 |
| 0 1 5 | 2.3228 | 38.73 | 2 | 70.5 | 3.0 | 40.2 | 19.7 |
| 0 3 2 | 2.3204 | 38.78 | 2 | 13.9 | 0.1 | 31.8 | 12.3 |
| 2 1 1 | 2.3085 | 38.98 | 2 | 9.9 | 0.1 | 33.4 | 13.4 |
| 1 2 −3 | 2.2874 | 39.36 | 2 | 79.8 | 3.7 | 69.2 | 56.7 |
| 2 −1 0 | 2.2761 | 39.56 | 2 | 57.2 | 1.9 | 50.0 | 29.3 |
| 1 −2 3 | 2.2738 | 39.60 | 2 | 48.1 | 1.3 | 37.8 | 16.7 |
| 2 0 2 | 2.2700 | 39.67 | 2 | 126.3 | 9.0 | 6.8 | 0.5 |
| −2 1 1 | 2.2347 | 40.33 | 2 | 39.1 | 0.8 | 31.8 | 11.4 |
| 2 0 −2 | 2.2232 | 40.54 | 2 | 113.6 | 7.0 | 6.7 | 0.5 |
| 0 2 −4 | 2.2204 | 40.60 | 2 | 104.5 | 5.9 | 7.9 | 0.7 |
| 0 1 −5 | 2.2128 | 40.74 | 2 | 54.7 | 1.6 | 22.3 | 5.5 |
| 2 1 2 | 2.2096 | 40.81 | 2 | 104.4 | 5.8 | 24.7 | 6.8 |
| 1 3 0 | 2.2084 | 40.83 | 2 | 21.0 | 0.2 | 27.1 | 8.2 |
| 1 0 5 | 2.1649 | 41.69 | 2 | 72.5 | 2.7 | 40.3 | 17.3 |
| 1 −3 0 | 2.1430 | 42.13 | 2 | 142.5 | 10.1 | 11.4 | 1.4 |
| 1 3 −1 | 2.1379 | 42.24 | 2 | 112.6 | 6.2 | 34.7 | 12.6 |
| 1 3 2 | 2.1329 | 42.34 | 2 | 167.7 | 13.8 | 59.4 | 36.6 |
| −1 3 1 | 2.1312 | 42.38 | 2 | 20.5 | 0.2 | 45.4 | 21.4 |
| 1 1 5 | 2.1292 | 42.42 | 2 | 82.9 | 3.4 | 37.9 | 14.8 |
| −1 2 4 | 2.1154 | 42.71 | 2 | 115.1 | 6.4 | 36.4 | 13.5 |
| 1 0 −5 | 2.1144 | 42.73 | 2 | 72.4 | 2.5 | 23.9 | 5.8 |
| 1 −3 1 | 2.0877 | 43.30 | 2 | 115.3 | 6.2 | 43.8 | 19.1 |
| 0 2 5 | 2.0753 | 43.58 | 2 | 76.8 | 2.7 | 40.3 | 16.0 |
| −1 1 5 | 2.0623 | 43.86 | 2 | 95.3 | 4.1 | 71.0 | 49.2 |
| 2 2 0 | 2.0558 | 44.01 | 2 | 69.5 | 2.2 | 27.2 | 7.2 |
| −1 3 2 | 2.0557 | 44.01 | 2 | 103.4 | 4.8 | 35.1 | 12.0 |
| 2 2 1 | 2.0506 | 44.13 | 2 | 127.2 | 7.2 | 53.2 | 27.4 |
| 1 2 −4 | 2.0194 | 44.85 | 2 | 37.1 | 0.6 | 40.1 | 15.1 |
| 1 −2 4 | 2.0185 | 44.87 | 2 | 143.3 | 8.8 | 61.4 | 35.4 |
| 1 3 −2 | 2.0137 | 44.98 | 2 | 157.7 | 10.6 | 33.9 | 10.7 |
| 0 3 −3 | 2.0030 | 45.24 | 2 | 92.1 | 3.6 | 23.8 | 5.3 |
| 2 2 −1 | 2.0020 | 45.26 | 2 | 127.4 | 6.9 | 31.6 | 9.2 |
| 1 1 −5 | 2.0009 | 45.28 | 2 | 77.0 | 2.5 | 26.2 | 6.3 |
| 2 2 2 | 1.9877 | 45.60 | 2 | 112.3 | 5.2 | 47.8 | 20.9 |
| 0 0 6 | 1.9863 | 45.64 | 2 | 90.7 | 3.4 | 28.7 | 7.5 |
| 2 −2 0 | 1.9859 | 45.65 | 2 | 87.8 | 3.2 | 27.2 | 6.8 |
| 1 −3 2 | 1.9796 | 45.80 | 2 | 91.0 | 3.4 | 46.9 | 19.9 |
| 0 3 4 | 1.9654 | 46.15 | 2 | 126.4 | 6.5 | 33.9 | 10.3 |
| −2 2 1 | 1.9654 | 46.15 | 2 | 106.2 | 4.6 | 26.7 | 6.4 |
| 2 1 −3 | 1.9620 | 46.23 | 2 | 23.9 | 0.2 | 25.3 | 5.7 |
| 0 1 6 | 1.9578 | 46.34 | 2 | 143.9 | 8.3 | 29.5 | 7.7 |
| 2 −2 1 | 1.9525 | 46.47 | 2 | 153.4 | 9.4 | 40.4 | 14.4 |
| 1 2 5 | 1.9414 | 46.75 | 2 | 106.6 | 4.5 | 26.2 | 6.0 |
| −1 3 3 | 1.9345 | 46.93 | 2 | 158.3 | 9.7 | 41.5 | 14.9 |
| 0 2 −5 | 1.9246 | 47.19 | 2 | 98.1 | 3.7 | 36.1 | 11.2 |
| 2 2 −2 | 1.9019 | 47.78 | 2 | 137.4 | 7.0 | 24.7 | 5.1 |
| −2 2 2 | 1.8956 | 47.95 | 2 | 146.6 | 8.0 | 35.7 | 10.7 |
| 2 2 3 | 1.8816 | 48.33 | 2 | 94.1 | 3.2 | 26.4 | 5.8 |
| −1 2 5 | 1.8762 | 48.48 | 2 | 131.4 | 6.2 | 45.5 | 17.0 |
| 2 −2 2 | 1.8726 | 48.58 | 2 | 152.9 | 8.4 | 46.9 | 18.0 |
| 1 3 4 | 1.8541 | 49.10 | 2 | 106.0 | 3.9 | 27.0 | 5.9 |
| 2 0 −4 | 1.8540 | 49.10 | 2 | 96.5 | 3.3 | 32.1 | 8.3 |
| 1 −3 3 | 1.8411 | 49.47 | 2 | 205.1 | 14.5 | 75.3 | 45.1 |
| 1 0 −6 | 1.8192 | 50.10 | 2 | 173.8 | 10.1 | 46.8 | 17.0 |
| 0 3 −4 | 1.8131 | 50.28 | 2 | 52.5 | 0.9 | 26.0 | 5.2 |
| −2 1 4 | 1.8067 | 50.47 | 2 | 100.7 | 3.3 | 53.1 | 21.6 |
| 2 −2 3 | 1.7620 | 51.85 | 2 | 81.9 | 2.1 | 33.9 | 8.5 |
| 2 3 1 | 1.7527 | 52.14 | 2 | 122.2 | 4.6 | 59.7 | 26.0 |
| 2 2 4 | 1.7517 | 52.18 | 2 | 86.6 | 2.3 | 35.1 | 8.9 |
| 2 3 0 | 1.7509 | 52.20 | 2 | 70.5 | 1.5 | 31.7 | 7.3 |
| 1 4 0 | 1.7296 | 52.89 | 2 | 104.4 | 3.2 | 39.6 | 11.1 |
| 2 0 5 | 1.7258 | 53.02 | 2 | 123.1 | 4.5 | 37.9 | 10.2 |
| 2 1 5 | 1.7129 | 53.45 | 2 | 137.9 | 5.5 | 33.7 | 8.0 |
| −2 3 1 | 1.6782 | 54.65 | 2 | 84.5 | 2.0 | 34.0 | 7.8 |
| −1 2 6 | 1.6695 | 54.96 | 2 | 80.1 | 1.7 | 30.1 | 6.0 |
| 2 −1 5 | 1.6480 | 55.73 | 2 | 130.9 | 4.5 | 43.1 | 12.1 |
| −2 3 2 | 1.6383 | 56.09 | 2 | 80.5 | 1.7 | 33.7 | 7.4 |
| 0 1 −7 | 1.6287 | 56.45 | 2 | 180.7 | 8.3 | 58.0 | 21.6 |
| 0 4 −3 | 1.6090 | 57.21 | 2 | 139.6 | 4.8 | 31.3 | 6.2 |
| 0 3 6 | 1.6047 | 57.38 | 2 | 92.1 | 2.1 | 32.3 | 6.5 |
| 1 −2 6 | 1.5977 | 57.65 | 2 | 106.1 | 2.7 | 33.7 | 7.0 |
| 1 0 −7 | 1.5917 | 57.89 | 2 | 68.0 | 1.1 | 31.9 | 6.3 |
| 3 1 0 | 1.5912 | 57.91 | 2 | 81.6 | 1.6 | 30.5 | 5.7 |
| −2 3 3 | 1.5729 | 58.64 | 2 | 88.4 | 1.8 | 39.8 | 9.6 |
| 3 1 −1 | 1.5675 | 58.87 | 2 | 154.4 | 5.5 | 30.0 | 5.4 |
| 1 −3 5 | 1.5487 | 59.66 | 2 | 81.6 | 1.5 | 29.5 | 5.1 |
| 1 3 6 | 1.5461 | 59.76 | 2 | 63.9 | 0.9 | 42.0 | 10.3 |
| 2 0 −6 | 1.5147 | 61.13 | 2 | 32.1 | 0.2 | 30.9 | 5.4 |
| 3 0 3 | 1.5133 | 61.20 | 2 | 120.2 | 3.1 | 41.2 | 9.6 |
| 3 1 3 | 1.5018 | 61.72 | 2 | 89.9 | 1.7 | 37.2 | 7.8 |
| 3 2 0 | 1.4992 | 61.84 | 2 | 57.1 | 0.7 | 33.7 | 6.3 |
| 3 2 1 | 1.4989 | 61.85 | 2 | 61.3 | 0.8 | 32.2 | 5.8 |
| −2 1 6 | 1.4948 | 62.04 | 2 | 107.1 | 2.4 | 41.0 | 9.3 |
| 2 4 2 | 1.4708 | 63.17 | 2 | 140.1 | 3.9 | 40.7 | 9.0 |
| 1 4 5 | 1.4627 | 63.55 | 2 | 143.6 | 4.0 | 52.4 | 14.7 |
| 3 −2 0 | 1.4581 | 63.78 | 2 | 32.1 | 0.2 | 38.0 | 7.7 |
| 3 1 −3 | 1.4536 | 64.00 | 2 | 43.5 | 0.4 | 38.1 | 7.7 |
| 3 0 4 | 1.4391 | 64.72 | 2 | 77.1 | 1.1 | 45.9 | 11.0 |
| 0 1 −8 | 1.4367 | 64.85 | 2 | 63.9 | 0.8 | 36.5 | 6.9 |
| 2 −4 0 | 1.4326 | 65.05 | 2 | 79.8 | 1.2 | 32.0 | 5.3 |
| −2 4 1 | 1.4304 | 65.17 | 2 | 51.1 | 0.5 | 32.7 | 5.5 |
| 1 5 1 | 1.4176 | 65.83 | 2 | 114.9 | 2.4 | 35.1 | 6.3 |
| 1 3 7 | 1.4098 | 66.24 | 2 | 100.2 | 1.8 | 53.2 | 14.3 |
| −2 4 2 | 1.4080 | 66.33 | 2 | 111.7 | 2.2 | 34.8 | 6.1 |
| 0 4 6 | 1.4025 | 66.63 | 2 | 99.7 | 1.8 | 52.6 | 13.9 |
| 0 5 −2 | 1.3918 | 67.21 | 2 | 111.2 | 2.2 | 50.8 | 12.8 |
| 1 5 −1 | 1.3887 | 67.38 | 2 | 69.8 | 0.8 | 39.6 | 7.7 |
| 3 1 −4 | 1.3768 | 68.04 | 2 | 165.6 | 4.6 | 73.1 | 26.0 |
| 1 1 −8 | 1.3696 | 68.45 | 2 | 31.8 | 0.2 | 38.1 | 7.0 |
| −2 4 3 | 1.3683 | 68.52 | 2 | 86.0 | 1.2 | 39.8 | 7.6 |
| 3 0 5 | 1.3569 | 69.18 | 2 | 65.0 | 0.7 | 60.0 | 17.1 |
| 0 5 4 | 1.3558 | 69.24 | 2 | 95.8 | 1.5 | 32.6 | 5.0 |
| 1 5 −2 | 1.3482 | 69.69 | 2 | 115.1 | 2.1 | 51.6 | 12.5 |
| 1 4 −5 | 1.3444 | 69.91 | 2 | 83.8 | 1.1 | 37.1 | 6.5 |

### Limits

As a test, six supercells were drawn from the harmonic phonons' own distribution of displacements, with zero-point motion. This is the rms force that the harmonic constants miss in them, as a share of the whole, at the first of 100, 300 and 600 K where it passes 40%. The test's supercell is smaller than the phonons', and has harmonic constants of its own. A large share need not shift an element's mean frequency much.

| T (K) | All atoms of S3 | F | Ga | Sb |
| --- | --- | --- | --- | --- |
| 600 | 46% | 46% | 38% | 49% |

Texture, absorption, anomalous scattering and diffuse scattering are left out. With the force constants interpolated between the supercell's own wave vectors, S3 has imaginary modes down to 0.67i THz, which are left out of any sum that meets them. At q = (0, −1/5, 0) in the conventional cell's reciprocal axes, interpolation gives 0.67i THz, and a supercell that holds that wave vector gives 0.38 THz. So that mode is an artefact of the interpolation. False softness tends to overstate the atoms' thermal motion, and makes other values that hang on the lowest modes less sure. In S3 46% of the rms force at 600 K isn't harmonic, so its values at that temperature and above are rough. No separate long-range electric term is added to the phonons, so the splitting of longitudinal from transverse optical modes is missing at Γ and rough near it.

## Local structure and the atoms' vibrations of polymorph S3

The phonons here are calculated in the learned interatomic potential that was used for the structure search.

Total scattering and X-ray absorption fine structure see distances between atoms, blurred by vibration. Neighbours tend to move together, so the blur is less than their separate motions would give. For two atoms joined by the unit vector d, the mean square relative displacement is σ² = d·U₁·d + d·U₂·d − 2⟨(d·u₁)(d·u₂)⟩, where U is an atom's own mean square displacement and the last term is summed over all the phonons with their phases.

### Polymorph S3

The phonons are the learned potential's, from a supercell of 2352 atoms and a mesh of 12×8×6 wave vectors. Distances are those of its static structure, with no thermal expansion.

#### Near contacts

Each row is a set of contacts that symmetry makes equal, in the first shell of its two elements. Two elements are listed if their shortest distance is within 1.25 times the larger of their nearest-neighbour distances. A shell ends at the widest gap in their distances that begins within 1.35 times the shortest. σ² is in Å². The last column is the share of the two atoms' separate motion at 300 K that their moving together removes.

| Pair | Length (Å) | In the primitive cell | σ² at 20 K | σ² at 100 K | σ² at 200 K | σ² at 300 K | σ² at 450 K | σ² at 600 K | Correlation |
| --- | --- | --- | --- | --- | --- | --- | --- | --- | --- |
| Ga–F | 1.863 | 1 | 0.0024 | 0.0025 | 0.0028 | 0.0033 | 0.0043 | 0.0054 | 87% |
| Ga–F | 1.864 | 1 | 0.0024 | 0.0025 | 0.0028 | 0.0034 | 0.0044 | 0.0056 | 85% |
| Ga–F | 1.865 | 1 | 0.0024 | 0.0025 | 0.0028 | 0.0033 | 0.0043 | 0.0054 | 89% |
| Ga–F | 1.868 | 1 | 0.0024 | 0.0025 | 0.0028 | 0.0033 | 0.0043 | 0.0054 | 89% |
| Ga–F | 1.871 | 1 | 0.0026 | 0.0026 | 0.0030 | 0.0036 | 0.0048 | 0.0061 | 87% |
| Ga–F | 1.879 | 1 | 0.0026 | 0.0027 | 0.0031 | 0.0037 | 0.0049 | 0.0062 | 85% |
| Ga–F | 1.885 | 1 | 0.0025 | 0.0025 | 0.0028 | 0.0034 | 0.0044 | 0.0055 | 89% |
| Ga–F | 1.892 | 1 | 0.0027 | 0.0028 | 0.0033 | 0.0040 | 0.0053 | 0.0068 | 84% |
| Ga–F | 1.896 | 1 | 0.0027 | 0.0028 | 0.0033 | 0.0040 | 0.0054 | 0.0068 | 84% |
| Ga–F | 1.907 | 1 | 0.0027 | 0.0027 | 0.0031 | 0.0038 | 0.0050 | 0.0063 | 84% |
| Ga–F | 1.909 | 1 | 0.0027 | 0.0028 | 0.0032 | 0.0039 | 0.0052 | 0.0066 | 88% |
| Ga–F | 1.916 | 1 | 0.0027 | 0.0028 | 0.0032 | 0.0040 | 0.0053 | 0.0067 | 85% |
| Sb–F | 1.885 | 1 | 0.0017 | 0.0017 | 0.0017 | 0.0019 | 0.0023 | 0.0027 | 93% |
| Sb–F | 1.903 | 1 | 0.0017 | 0.0017 | 0.0018 | 0.0020 | 0.0024 | 0.0029 | 95% |
| Sb–F | 1.906 | 1 | 0.0018 | 0.0018 | 0.0018 | 0.0020 | 0.0025 | 0.0030 | 96% |
| Sb–F | 1.910 | 1 | 0.0018 | 0.0018 | 0.0019 | 0.0021 | 0.0025 | 0.0031 | 95% |
| Sb–F | 1.911 | 1 | 0.0018 | 0.0018 | 0.0019 | 0.0021 | 0.0026 | 0.0031 | 94% |
| Sb–F | 1.917 | 1 | 0.0018 | 0.0018 | 0.0019 | 0.0021 | 0.0026 | 0.0031 | 94% |
| Sb–F | 1.919 | 1 | 0.0018 | 0.0018 | 0.0019 | 0.0021 | 0.0026 | 0.0032 | 93% |
| Sb–F | 1.931 | 1 | 0.0019 | 0.0019 | 0.0020 | 0.0023 | 0.0028 | 0.0035 | 93% |
| Sb–F | 1.943 | 1 | 0.0019 | 0.0020 | 0.0021 | 0.0024 | 0.0030 | 0.0037 | 92% |
| Sb–F | 2.111 | 1 | 0.0029 | 0.0032 | 0.0041 | 0.0053 | 0.0073 | 0.0094 | 83% |
| Sb–F | 2.113 | 1 | 0.0029 | 0.0032 | 0.0041 | 0.0053 | 0.0073 | 0.0094 | 82% |
| Sb–F | 2.122 | 1 | 0.0034 | 0.0039 | 0.0052 | 0.0069 | 0.0098 | 0.0127 | 81% |
| Sb–F | 2.125 | 1 | 0.0029 | 0.0033 | 0.0044 | 0.0058 | 0.0081 | 0.0105 | 80% |
| Sb–F | 2.129 | 1 | 0.0034 | 0.0038 | 0.0050 | 0.0066 | 0.0093 | 0.0121 | 80% |
| Sb–F | 2.130 | 1 | 0.0036 | 0.0042 | 0.0058 | 0.0079 | 0.0111 | 0.0145 | 78% |
| Sb–F | 2.146 | 1 | 0.0031 | 0.0036 | 0.0049 | 0.0065 | 0.0091 | 0.0119 | 79% |
| Sb–F | 2.148 | 1 | 0.0030 | 0.0035 | 0.0047 | 0.0063 | 0.0088 | 0.0114 | 78% |
| Sb–F | 2.164 | 1 | 0.0032 | 0.0037 | 0.0050 | 0.0067 | 0.0094 | 0.0122 | 78% |
| Sb–F | 2.173 | 1 | 0.0034 | 0.0038 | 0.0050 | 0.0066 | 0.0093 | 0.0121 | 81% |
| Sb–F | 2.180 | 1 | 0.0035 | 0.0041 | 0.0057 | 0.0077 | 0.0109 | 0.0142 | 79% |
| Sb–F | 2.190 | 1 | 0.0043 | 0.0053 | 0.0077 | 0.0107 | 0.0153 | 0.0202 | 77% |

Where a shell is narrow, a measurement sees its thermal σ² and the static variance of its lengths added together. By kind, and split at any gap of over 0.2 Å, these are:

| Pair | Contacts in the primitive cell | Mean length (Å) | Static variance (Å²) | Thermal σ² at 20 K (Å²) | At 300 K | Range of lengths (Å) | Range of σ² at 300 K |
| --- | --- | --- | --- | --- | --- | --- | --- |
| Ga–F | 12 | 1.885 | 0.0003 | 0.0026 | 0.0036 | 1.863 to 1.916 | 0.0033 to 0.0040 |
| Sb–F | 21 | 2.046 | 0.0135 | 0.0027 | 0.0048 | 1.885 to 2.190 | 0.0019 to 0.0107 |

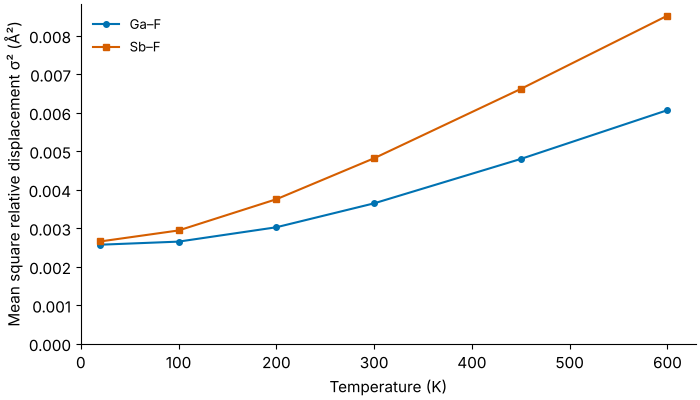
The mean σ² of each kind of near contact in S3. A stiff bond has a small value that rises slowly.

#### Pair distribution

Every pair within 13.5 Å adds a Gaussian of variance σ² at its distance. With ρᵢⱼ(r) the pairs of two elements per Å and per atom, each counted from both of its atoms, ρ the atoms per Å³ and w an element's weight, G(r) = Σ wᵢ·wⱼ·ρᵢⱼ(r)/(⟨w⟩²·r) − 4πr·ρ. Here ρ = 1/15.023. For X-rays w is taken as the atomic number, and for neutrons it is the natural element's scattering length in pymatgen's table. At 300 K, in 1/Å²:

| r (Å) | X-rays | neutrons |
| --- | --- | --- |
| 1.20 | −1.00 | −1.00 |
| 1.30 | −1.09 | −1.09 |
| 1.40 | −1.17 | −1.17 |
| 1.50 | −1.25 | −1.25 |
| 1.60 | −1.34 | −1.34 |
| 1.70 | −1.39 | −1.37 |
| 1.80 | −0.20 | 0.21 |
| 1.90 | 4.60 | 4.43 |
| 2.00 | 0.21 | −0.06 |
| 2.10 | 0.65 | −0.12 |
| 2.20 | 0.15 | −0.49 |
| 2.30 | −1.41 | −1.49 |
| 2.40 | −1.71 | −1.22 |
| 2.50 | −1.28 | 0.26 |
| 2.60 | −0.57 | 2.33 |
| 2.70 | −0.36 | 2.79 |
| 2.80 | −0.82 | 1.35 |
| 2.90 | −1.02 | 0.13 |
| 3.00 | −1.43 | −0.57 |
| 3.10 | −1.76 | −0.96 |
| 3.20 | −1.71 | −1.07 |
| 3.30 | −1.57 | −1.07 |
| 3.40 | −1.35 | −0.99 |
| 3.50 | −0.96 | −0.93 |
| 3.60 | −0.41 | −0.92 |
| 3.70 | 0.31 | −0.63 |
| 3.80 | 0.92 | −0.38 |
| 3.90 | 1.01 | −0.45 |
| 4.00 | 0.09 | −0.46 |
| 4.10 | −0.41 | −0.20 |
| 4.20 | 0.33 | 0.27 |
| 4.30 | 1.62 | 0.59 |
| 4.40 | 2.58 | 0.88 |
| 4.50 | 2.42 | 0.88 |
| 4.60 | 1.81 | 0.79 |
| 4.70 | 1.57 | 0.94 |
| 4.80 | 1.45 | 1.06 |
| 4.90 | 1.03 | 0.88 |
| 5.00 | 0.50 | 0.57 |
| 5.10 | 0.31 | 0.39 |
| 5.20 | 0.40 | 0.28 |
| 5.30 | 0.17 | 0.00 |
| 5.40 | −0.58 | −0.44 |
| 5.50 | −1.23 | −0.75 |
| 5.60 | −1.16 | −0.69 |
| 5.70 | −0.48 | −0.32 |
| 5.80 | 0.18 | 0.07 |
| 5.90 | 0.44 | 0.30 |
| 6.00 | 0.44 | 0.40 |
| 6.10 | 0.20 | 0.34 |
| 6.20 | −0.26 | 0.07 |
| 6.30 | −0.62 | −0.26 |
| 6.40 | −0.66 | −0.47 |
| 6.50 | −0.67 | −0.55 |
| 6.60 | −0.82 | −0.53 |
| 6.70 | −0.84 | −0.38 |
| 6.80 | −0.74 | −0.19 |
| 6.90 | −0.68 | −0.06 |
| 7.00 | −0.67 | 0.05 |
| 7.10 | −0.59 | 0.15 |
| 7.20 | −0.47 | 0.22 |
| 7.30 | −0.53 | 0.16 |
| 7.40 | −0.94 | −0.06 |
| 7.50 | −1.32 | −0.28 |
| 7.60 | −1.23 | −0.34 |
| 7.70 | −0.77 | −0.31 |
| 7.80 | −0.24 | −0.27 |
| 7.90 | 0.30 | −0.28 |
| 8.00 | 0.80 | −0.34 |

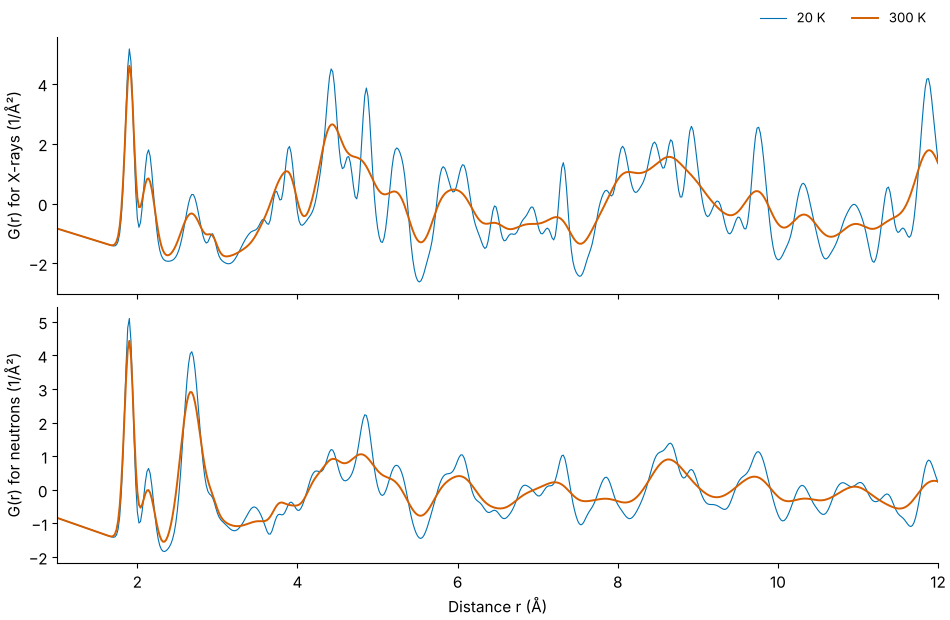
The reduced pair distribution function of S3 at 20 and 300 K, weighted for X-rays and for neutrons. The peaks' widths come from harmonic vibration alone, with no instrument's blur.

#### Kinetic energies and isotopes

An atom's kinetic energy K is half of its share of every mode's energy, and its mean force constant is its mass times its mean square angular frequency. K exceeds the classical 3kT/2 by an amount that, when hot, goes as the force constant over the mass, so among one element's sites the stiffest draws the heavy isotopes most. Modes too soft to count elsewhere are given their classical energy here. For a nominal isotope one unit heavier than the element's mean mass m, whether or not it has one, ln β = (K/kT − 3/2)/(m + 1), to first order in the mass. For the first site below at 300 K that is (45.198/25.852 − 1.5)/(19.00 + 1) = 12.42×10⁻³. Between two phases at equilibrium the difference of their 1000 ln β is the vibrational part of the fractionation, per thousand. In the heaviest elements the nucleus's size matters more.

| Element | Atoms | Nearest neighbour (Å) | K at 20 K (meV) | K at 300 K | K at 600 K | Force constant (N/m) | 1000 ln β at 300 K | At 600 K |
| --- | --- | --- | --- | --- | --- | --- | --- | --- |
| F | 1 | 2.122 | 25.217 | 45.198 | 80.895 | 102 | 12.42 | 3.23 |
| F | 1 | 1.917 | 28.070 | 47.501 | 82.237 | 145 | 16.87 | 4.53 |
| F | 1 | 2.130 | 23.910 | 44.384 | 80.455 | 88 | 10.84 | 2.80 |
| F | 1 | 1.906 | 28.064 | 47.543 | 82.266 | 146 | 16.95 | 4.56 |
| F | 1 | 1.865 | 27.961 | 46.872 | 81.844 | 132 | 15.66 | 4.15 |
| F | 1 | 1.909 | 31.983 | 48.392 | 82.626 | 156 | 18.59 | 4.90 |
| F | 1 | 1.885 | 32.970 | 49.068 | 83.008 | 168 | 19.90 | 5.27 |
| F | 1 | 1.919 | 26.915 | 46.966 | 81.944 | 136 | 15.84 | 4.24 |
| F | 1 | 1.911 | 27.850 | 47.386 | 82.176 | 143 | 16.65 | 4.47 |
| F | 1 | 1.864 | 27.180 | 46.557 | 81.677 | 127 | 15.05 | 3.99 |
| F | 1 | 1.903 | 27.266 | 47.432 | 82.227 | 145 | 16.74 | 4.52 |
| F | 1 | 1.931 | 27.136 | 46.868 | 81.869 | 133 | 15.65 | 4.17 |
| F | 1 | 1.868 | 28.052 | 46.785 | 81.780 | 130 | 15.49 | 4.08 |
| F | 1 | 1.863 | 28.206 | 46.805 | 81.789 | 130 | 15.53 | 4.09 |
| F | 1 | 1.879 | 26.892 | 46.406 | 81.591 | 124 | 14.75 | 3.90 |
| F | 1 | 1.885 | 30.047 | 48.546 | 82.840 | 164 | 18.89 | 5.11 |
| F | 1 | 1.892 | 25.987 | 45.776 | 81.236 | 113 | 13.54 | 3.56 |
| F | 1 | 1.896 | 28.119 | 46.700 | 81.727 | 128 | 15.32 | 4.03 |
| F | 1 | 1.943 | 26.669 | 46.653 | 81.744 | 129 | 15.23 | 4.05 |
| F | 1 | 1.871 | 27.365 | 46.396 | 81.573 | 123 | 14.73 | 3.89 |
| F | 1 | 1.910 | 27.190 | 47.240 | 82.102 | 141 | 16.37 | 4.40 |
| Ga | 1 | 1.863 | 24.434 | 45.245 | 80.951 | 382 | 3.54 | 0.93 |
| Ga | 1 | 1.864 | 24.348 | 45.127 | 80.882 | 374 | 3.47 | 0.91 |
| Sb | 1 | 1.906 | 14.625 | 42.137 | 79.342 | 353 | 1.06 | 0.28 |
| Sb | 1 | 1.903 | 14.716 | 42.094 | 79.318 | 348 | 1.04 | 0.28 |
| Sb | 1 | 1.910 | 14.788 | 42.070 | 79.299 | 344 | 1.04 | 0.27 |
| Sb | 1 | 1.911 | 14.718 | 42.148 | 79.348 | 354 | 1.06 | 0.28 |
| Sb | 1 | 1.885 | 15.006 | 41.916 | 79.212 | 326 | 0.99 | 0.26 |

### Limits

As a test, six supercells were drawn from the harmonic phonons' own distribution of displacements, with zero-point motion. This is the rms force that the harmonic constants miss in them, as a share of the whole, at the first of 100, 300 and 600 K where it passes 40%. The test's supercell is smaller than the phonons', and has harmonic constants of its own. A large share need not shift an element's mean frequency much.

| T (K) | All atoms of S3 | F | Ga | Sb |
| --- | --- | --- | --- | --- |
| 600 | 46% | 46% | 38% | 49% |

The motion is harmonic, so the peaks are symmetric. These values have no error bar of their own. With the force constants interpolated between the supercell's own wave vectors, S3 has imaginary modes down to 0.67i THz, which are left out of any sum that meets them. At q = (0, −1/5, 0) in the conventional cell's reciprocal axes, interpolation gives 0.67i THz, and a supercell that holds that wave vector gives 0.38 THz. So that mode is an artefact of the interpolation. False softness tends to overstate the atoms' thermal motion, and makes other values that hang on the lowest modes less sure. In S3 46% of the rms force at 600 K isn't harmonic, so its values at that temperature and above are rough. No separate long-range electric term is added to the phonons, so the splitting of longitudinal from transverse optical modes is missing at Γ and rough near it.

## Optical properties of Ga2Sb5F21 in polymorph S3

It is one ordered structure, in space group P1.

#### Set-up

The cell has 28 atoms, and these vectors in Å, which fix the axes x, y and z and all fractional coordinates: a₁ = (4.7806, -0.0023, -0.0408); a₂ = (0.2133, 7.2938, -0.0314); a₃ = (0.2048, 1.0405, 11.7943). The ground state is that of r²SCAN+rVV10 in VASP, at 600 eV on a 5×3×2 mesh, with 248 valence electrons.

```
       N       E                     dE             d eps       ncg     rms          rms(c)
DAV:   1    -0.280212694655E+03   -0.28021E+03   -0.62616E+00  9040   0.310E+01    0.279E+00
DAV:   2    -0.280128476748E+03    0.84218E-01   -0.94218E-01  9380   0.151E+01    0.123E+00
DAV:   3    -0.280136548863E+03   -0.80721E-02   -0.26730E-01  9440   0.612E+00    0.104E+00
DAV:   4    -0.280139905799E+03   -0.33569E-02   -0.47557E-02  9430   0.190E+00    0.117E+00
DAV:   5    -0.280141300227E+03   -0.13944E-02   -0.13152E-02  9440   0.880E-01    0.171E+00
DAV:   6    -0.280141333075E+03   -0.32848E-04   -0.17676E-02  9260   0.170E+00    0.832E-01
DAV:   7    -0.280141557335E+03   -0.22426E-03   -0.73814E-03  9600   0.696E-01    0.766E-01
DAV:   8    -0.280141660244E+03   -0.10291E-03   -0.29583E-03  8880   0.315E-01    0.802E-01
DAV:   9    -0.280141591079E+03    0.69166E-04   -0.16201E-03  8240   0.229E-01    0.703E-01
DAV:  10    -0.280141122788E+03    0.46829E-03   -0.12885E-03  8210   0.319E-01    0.416E-01
DAV:  11    -0.280140685287E+03    0.43750E-03   -0.98354E-04  8350   0.296E-01    0.194E-01
DAV:  12    -0.280140697221E+03   -0.11934E-04   -0.60577E-04  8260   0.143E-01    0.238E-01
DAV:  13    -0.280140703293E+03   -0.60722E-05   -0.26696E-04  6720   0.819E-02    0.276E-01
DAV:  14    -0.280140722048E+03   -0.18755E-04   -0.13425E-04  5970   0.689E-02    0.317E-01
DAV:  15    -0.280140732997E+03   -0.10949E-04   -0.65565E-05  4980   0.535E-02    0.345E-01
DAV:  16    -0.280140752218E+03   -0.19221E-04   -0.34652E-05  4860   0.490E-02    0.372E-01
DAV:  17    -0.280140667665E+03    0.84553E-04   -0.28094E-05  4410   0.634E-02    0.332E-01
DAV:  18    -0.280140654266E+03    0.13398E-04   -0.15481E-05  4350   0.412E-02    0.329E-01
DAV:  19    -0.280140661387E+03   -0.71204E-05   -0.73387E-06  4140   0.330E-02
   1 F= -.28014066E+03 E0= -.28014066E+03  d E =-.141383E-20
```

Its density was then held while many empty bands were found on other meshes. ε₂ is the sum of the squared dipoles of all the vertical transitions at each energy, integrated by tetrahedra, and ε₁ follows from it by the Kramers–Kronig relation. This treats electrons and holes as independent, so it has no excitons, no local fields and no transitions that need a phonon. These are the optical run's main settings.

```
ENCUT = 600
NBANDS = 251
ISMEAR = -5
SIGMA = 0.03
METAGGA = R2SCAN
LUSE_VDW = True
BPARAM = 11.95
CPARAM = 0.0093
ICHARG = 11
LOPTICS = True
OMEGAMAX = 120
NEDOS = 12001
CSHIFT = 1e-06
```

#### Convergence

On the 4×3×1 mesh VASP's real part begins with the static tensor:

```
  frequency dependent      REAL DIELECTRIC FUNCTION (independent particle, no local field effects) density-density
     E(ev)        X           Y           Z          XY          YZ          ZX
    0.000000    2.550464    2.741535    2.731581   -0.028856   -0.017227   -0.024667
```

On the 5×4×2 mesh VASP's real part begins with the static tensor:

```
  frequency dependent      REAL DIELECTRIC FUNCTION (independent particle, no local field effects) density-density
     E(ev)        X           Y           Z          XY          YZ          ZX
    0.000000    2.549327    2.741657    2.722042   -0.028027   -0.018036   -0.025618
```

| Mesh | Distinct points | Bands | Complete to (eV) | Least direct gap (eV) | ε₁(0) along x | Along y | Along z | Mean |
| --- | --- | --- | --- | --- | --- | --- | --- | --- |
| 4×3×1 | 7 | 260 | 29.37 | 5.388 | 2.550 | 2.741 | 2.732 | 2.675 |
| 5×4×2 | 22 | 260 | 28.97 | 5.398 | 2.549 | 2.742 | 2.722 | 2.671 |

A run is complete up to its top band's lowest level, measured from the valence top. VASP rounds the number of bands up to suit its processors, so two meshes can have unlike numbers. The finer mesh is the one used from here on. As a check, the static limit was also summed directly from the dipoles at the mesh's points, as ε = 1 + (8π e²/V) Σ w r²/ΔE, where r² is the squared dipole as a mean over x, y and z, with e² = 14.400 eV Å, V = 411.47 Å³ and w each point's weight with its spins. That gives 2.672, against 2.671 from VASP. Up to 26 eV, where both runs are complete, this sum is 2.590 on the coarser mesh and 2.587 on the finer. The table shows how this sum and the oscillator strengths build up with the transitions' energy.

| Up to (eV) | ε₁(0) so far | Electrons' worth of strength |
| --- | --- | --- |
| 6 | 1.117 | 1.18 |
| 7 | 1.429 | 5.05 |
| 8 | 1.633 | 8.49 |
| 9 | 1.827 | 12.65 |
| 10 | 1.956 | 16.11 |
| 11 | 2.054 | 19.33 |
| 12 | 2.118 | 21.81 |
| 13 | 2.158 | 23.68 |
| 14 | 2.198 | 25.87 |
| 16 | 2.289 | 32.04 |
| 18 | 2.378 | 39.71 |
| 20 | 2.456 | 48.07 |
| 22 | 2.516 | 55.90 |
| 24 | 2.557 | 62.31 |
| 26 | 2.587 | 67.98 |
| 28 | 2.612 | 73.23 |
| 30 | 2.629 | 77.50 |
| all | 2.672 | 100.81 |

A complete set of bands would give about the cell's 248 electrons, so 147 are missing, all in transitions above 28.97 eV. One electron's strength at the energy ΔE adds (4π e² ħ²/mV)/ΔE² = 3.35 eV²/ΔE² to the static permittivity. So the permittivity here is too low, by at most 147 × 3.35/28.97² = 0.59, and by less as far as those transitions lie higher.

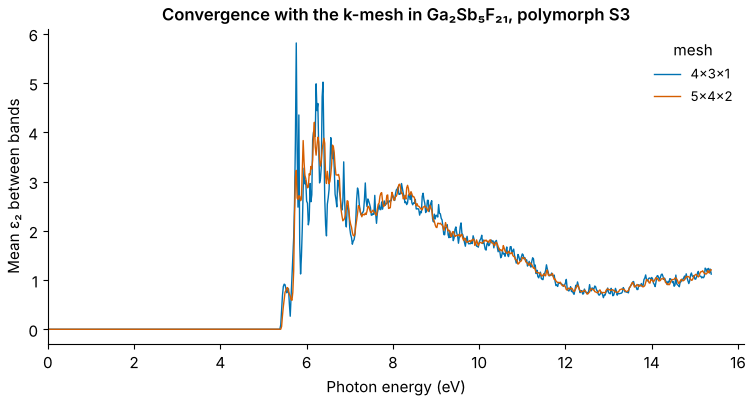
The mean ε₂ of transitions between bands on each k-mesh, as calculated, with no shift and no further smoothing.

#### The gap

The band edges were sought on the finer mesh and in a further run at the held density, at Γ and at the band edges' own points. These are VASP's levels in eV round the gap, where the edges and the least direct gap lie.

```
 k-point     2 :      -0.5000   -0.5000   -0.5000
  band No.  band energies     occupation
    123      -0.0306      2.00000
    124       0.1857      2.00000
    125       5.7431      0.00000
    126       5.8736      0.00000
 k-point     1 :       0.0000    0.5000    0.0000
  band No.  band energies     occupation
    123      -0.2099      2.00000
    124      -0.0423      2.00000
    125       5.3560      0.00000
    126       5.9083      0.00000
```

So r²SCAN+rVV10 has the valence top at (-0.5, -0.5, -0.5) and the conduction bottom at (0, 0.5, 0), and its gap is 5.3560 − 0.1857 = 5.170 eV. The least direct gap is 5.398 eV, at (0, 0.5, 0).

A semilocal functional tends to make gaps too narrow, so the levels were calculated again in the hybrid HSE06. A gap needs fewer k-points than a spectrum does. It was run at 500 eV on a 3×2×1 mesh, with the band edges' own points added at no weight where the mesh lacks them. r²SCAN was run first with the same settings and no rVV10, to give the starting orbitals and a gap to compare with.

```
 k-point     5 :      -0.5000   -0.5000   -0.5000
  band No.  band energies     occupation
    123      -0.0234      2.00000
    124       0.1920      2.00000
    125       5.7862      0.00000
    126       5.9167      0.00000
 k-point     3 :       0.0000    0.5000    0.0000
  band No.  band energies     occupation
    123      -0.2026      2.00000
    124      -0.0344      2.00000
    125       5.3992      0.00000
    126       5.9543      0.00000
```

Its gap is 5.3992 − 0.1920 = 5.207 eV, and its least direct gap among these few points 5.434 eV. The hybrid then took these settings and cycles.

```
ENCUT = 500
NBANDS = 144
GGA = PE
LHFCALC = True
HFSCREEN = 0.20787
PRECFOCK = Fast
```

```
       N       E                     dE             d eps       ncg     rms          rms(c)
DAV:   1    -0.168836680702E+03   -0.16884E+03   -0.35997E+00  2676   0.146E+01    0.110E+00
DAV:   2    -0.168895255342E+03   -0.58575E-01   -0.44096E-01  2820   0.650E+00    0.146E+00
DAV:   3    -0.168899108889E+03   -0.38535E-02   -0.33110E-02  2544   0.137E+00    0.139E+00
DAV:   4    -0.168899354235E+03   -0.24535E-03   -0.37616E-03  1476   0.505E-01    0.115E+00
DAV:   5    -0.168899533359E+03   -0.17912E-03   -0.15726E-03  1428   0.453E-01    0.906E-01
DAV:   6    -0.168899678790E+03   -0.14543E-03   -0.52037E-04  1116   0.372E-01    0.687E-01
DAV:   7    -0.168899793984E+03   -0.11519E-03   -0.39128E-04   972   0.432E-01
   1 F= -.16889979E+03 E0= -.16889979E+03  d E =-.214151E-26
```

These are its levels at every point that was run.

```
 k-point     1 :       0.0000    0.0000    0.0000
  band No.  band energies     occupation
    123      -0.8040      2.00000
    124      -0.4815      2.00000
    125       5.8730      0.00000
    126       5.9500      0.00000
 k-point     2 :       0.3333    0.0000    0.0000
  band No.  band energies     occupation
    123      -0.6810      2.00000
    124      -0.4373      2.00000
    125       5.9390      0.00000
    126       6.3898      0.00000
 k-point     3 :       0.0000    0.5000    0.0000
  band No.  band energies     occupation
    123      -0.8035      2.00000
    124      -0.6362      2.00000
    125       5.7329      0.00000
    126       6.2916      0.00000
 k-point     4 :       0.3333    0.5000    0.0000
  band No.  band energies     occupation
    123      -0.6195      2.00000
    124      -0.4579      2.00000
    125       6.1457      0.00000
    126       6.2449      0.00000
 k-point     5 :      -0.5000   -0.5000   -0.5000
  band No.  band energies     occupation
    123      -0.5947      2.00000
    124      -0.3622      2.00000
    125       6.1007      0.00000
    126       6.2258      0.00000
```

The valence top lies at (-0.5, -0.5, -0.5) and the conduction bottom at (0, 0.5, 0), so the gap is 5.7329 − (-0.3622) = 6.095 eV. Among these points the least direct gap is 6.354 eV, at Γ. At the same settings the hybrid thus changes the gap by +0.888 eV. Those settings, with no rVV10, a lower cutoff and fewer points, take the gap from r²SCAN+rVV10's 5.170 to 5.207 eV, which no error bar here covers. Against the gap of the spectrum's own bands, HSE06's lies 6.0951 − 5.1703 = 0.9248 eV higher. Moving all their empty levels up by that puts their least direct gap at 5.398 + 0.925 = 6.32 eV.

For an error bar both were run again on a 2×2×1 mesh. First r²SCAN, then HSE06:

```
 k-point     5 :      -0.5000   -0.5000   -0.5000
  band No.  band energies     occupation
    123      -0.0221      2.00000
    124       0.1933      2.00000
    125       5.7866      0.00000
    126       5.9176      0.00000
 k-point     3 :       0.0000    0.5000    0.0000
  band No.  band energies     occupation
    123      -0.2023      2.00000
    124      -0.0330      2.00000
    125       5.3995      0.00000
    126       5.9549      0.00000
```

```
 k-point     5 :      -0.5000   -0.5000   -0.5000
  band No.  band energies     occupation
    123      -0.6027      2.00000
    124      -0.3700      2.00000
    125       6.1044      0.00000
    126       6.2285      0.00000
 k-point     3 :       0.0000    0.5000    0.0000
  band No.  band energies     occupation
    123      -0.8026      2.00000
    124      -0.6352      2.00000
    125       5.7342      0.00000
    126       6.2925      0.00000
```

Here the gaps are 5.3995 − 0.1933 = 5.206 eV and 5.7342 − (-0.3700) = 6.104 eV, so the hybrid's change is +0.898 eV. HSE06's gaps on the two meshes differ by |6.0951 − 6.1042| = 0.0091 eV.

Heavy atoms' orbitals make up part of the band edges, so r²SCAN was also run with spinors and spin–orbit coupling, self-consistently on a 3×2×1 mesh with the band edges' own points added. Without the coupling it gave edges that are already printed above. These are the edges with it, where each level holds one electron.

```
 k-point     7 :      -0.5000   -0.5000   -0.5000
  band No.  band energies     occupation
    245      -0.0265      1.00000
    246      -0.0265      1.00000
    247       0.1890      1.00000
    248       0.1890      1.00000
    249       5.7225      0.00000
    250       5.7225      0.00000
    251       5.8463      0.00000
    252       5.8463      0.00000
 k-point     4 :       0.0000    0.5000    0.0000
  band No.  band energies     occupation
    245      -0.2047      1.00000
    246      -0.2047      1.00000
    247      -0.0365      1.00000
    248      -0.0365      1.00000
    249       5.3565      0.00000
    250       5.3566      0.00000
    251       5.8210      0.00000
    252       5.8211      0.00000
```

The gap goes from 5.3992 − 0.1920 = 5.207 eV to 5.3565 − 0.1890 = 5.167 eV, a change of -0.040 eV. Added to HSE06's gap, that gives 6.06 eV. The spectrum below leaves the coupling out.

#### Which transitions are allowed

A transition's oscillator strength along an axis is f = ΔE |r|² / (ħ²/2m), with r the dipole between its two states, read from VASP's file WAVEDER. It is added up over degenerate levels, for one spin. ħ²/2m is 3.810 eV Å². Here and below, physical constants are CODATA's. V1 is the highest filled band and C1 the lowest empty one. Here a transition counts as allowed if f reaches 0.05 along some axis, as forbidden if it stays under 0.001, and as weak in between. These are the lowest at the points of the further run, among those from at most the 11 highest filled bands to at most the 7 lowest empty ones, with r²SCAN+rVV10's own energies.

At (0, 0.5, 0):

| ΔE (eV) | From | To | r² along x, y, z (Å²) | f along x | f along y | f along z | Kind |
| --- | --- | --- | --- | --- | --- | --- | --- |
| 5.398 | V1 (F p 60%, Sb s 25% and Sb p 13%) | C1 (Ga s 36%, Sb p 32%, F p 18% and F s 11%) | 0.0057, 0.0503, 0.2944 | 0.0081 | 0.0713 | 0.4171 | allowed |
| 5.566 | V2 (F p 59%, Sb s 26% and Sb p 12%) | C1 (Ga s 36%, Sb p 32%, F p 18% and F s 11%) | 0.0006, 0.2474, 0.0087 | 0.0008 | 0.3614 | 0.0127 | allowed |
| 5.596 | V3 (F p 59%, Sb s 25% and Sb p 13%) | C1 (Ga s 36%, Sb p 32%, F p 18% and F s 11%) | 0.0009, 0.0557, 0.2588 | 0.0013 | 0.0819 | 0.3802 | allowed |
| 5.891 | V4 (F p 65%, Sb s 21% and Sb p 12%) | C1 (Ga s 36%, Sb p 32%, F p 18% and F s 11%) | 0.0018, 0.0611, 0.0003 | 0.0028 | 0.0944 | 0.0005 | allowed |
| 5.951 | V1 (F p 60%, Sb s 25% and Sb p 13%) | C2 (Sb p 59% and F p 21%) | 0.0004, 0.0301, 0.0080 | 0.0006 | 0.0470 | 0.0124 | weak |
| 6.035 | V1 (F p 60%, Sb s 25% and Sb p 13%) | C3 (Sb p 61% and F p 19%) | 0.0186, 0.0039, 0.1258 | 0.0295 | 0.0061 | 0.1993 | allowed |
| 6.110 | V5 (F p 66%, Sb s 22% and Sb p 10%) | C1 (Ga s 36%, Sb p 32%, F p 18% and F s 11%) | 0.0018, 0.1357, 0.0001 | 0.0028 | 0.2175 | 0.0002 | allowed |
| 6.118 | V2 (F p 59%, Sb s 26% and Sb p 12%) | C2 (Sb p 59% and F p 21%) | 0.0076, 0.1296, 0.2196 | 0.0122 | 0.2081 | 0.3526 | allowed |
| 6.148 | V3 (F p 59%, Sb s 25% and Sb p 13%) | C2 (Sb p 59% and F p 21%) | 0.0000, 0.1505, 0.0209 | 0.0000 | 0.2429 | 0.0337 | allowed |
| 6.172 | V1 (F p 60%, Sb s 25% and Sb p 13%) | C4 (Sb p 69% and F p 17%) | 0.0263, 0.0183, 0.0160 | 0.0425 | 0.0296 | 0.0260 | weak |
| 6.202 | V2 (F p 59%, Sb s 26% and Sb p 12%) | C3 (Sb p 61% and F p 19%) | 0.0007, 0.0121, 0.0099 | 0.0011 | 0.0196 | 0.0160 | weak |
| 6.232 | V3 (F p 59%, Sb s 25% and Sb p 13%) | C3 (Sb p 61% and F p 19%) | 0.0319, 0.0348, 0.0008 | 0.0522 | 0.0570 | 0.0014 | allowed |

At (-0.5, -0.5, -0.5):

| ΔE (eV) | From | To | r² along x, y, z (Å²) | f along x | f along y | f along z | Kind |
| --- | --- | --- | --- | --- | --- | --- | --- |
| 5.557 | V1 (F p 56%, Sb s 27% and Sb p 15%) | C1 (Sb p 48%, F p 22% and Ga s 15%) | 0.0910, 0.0132, 0.0228 | 0.1328 | 0.0193 | 0.0332 | allowed |
| 5.688 | V1 (F p 56%, Sb s 27% and Sb p 15%) | C2 (Sb p 56% and F p 22%) | 0.0387, 0.0143, 0.0792 | 0.0578 | 0.0214 | 0.1182 | allowed |
| 5.774 | V2 (F p 57%, Sb s 27% and Sb p 14%) | C1 (Sb p 48%, F p 22% and Ga s 15%) | 0.0004, 0.0032, 0.0548 | 0.0006 | 0.0048 | 0.0830 | allowed |
| 5.866 | V3 (F p 56%, Sb s 29% and Sb p 12%) | C1 (Sb p 48%, F p 22% and Ga s 15%) | 0.2081, 0.0047, 0.0022 | 0.3204 | 0.0072 | 0.0034 | allowed |
| 5.886 | V1 (F p 56%, Sb s 27% and Sb p 15%) | C3 (Sb p 49%, F p 21% and Ga s 16%) | 0.0699, 0.0055, 0.0593 | 0.1080 | 0.0084 | 0.0916 | allowed |
| 5.904 | V2 (F p 57%, Sb s 27% and Sb p 14%) | C2 (Sb p 56% and F p 22%) | 0.0652, 0.1394, 0.0258 | 0.1011 | 0.2161 | 0.0399 | allowed |
| 5.966 | V1 (F p 56%, Sb s 27% and Sb p 15%) | C4 (Sb p 54% and F p 24%) | 0.0194, 0.0524, 0.0445 | 0.0303 | 0.0820 | 0.0697 | allowed |
| 5.997 | V3 (F p 56%, Sb s 29% and Sb p 12%) | C2 (Sb p 56% and F p 22%) | 0.0502, 0.0227, 0.0294 | 0.0791 | 0.0357 | 0.0462 | allowed |
| 6.013 | V4 (F p 57%, Sb s 27% and Sb p 13%) | C1 (Sb p 48%, F p 22% and Ga s 15%) | 0.1130, 0.0694, 0.0988 | 0.1783 | 0.1096 | 0.1560 | allowed |
| 6.102 | V2 (F p 57%, Sb s 27% and Sb p 14%) | C3 (Sb p 49%, F p 21% and Ga s 16%) | 0.0833, 0.0549, 0.0468 | 0.1334 | 0.0879 | 0.0749 | allowed |
| 6.144 | V4 (F p 57%, Sb s 27% and Sb p 13%) | C2 (Sb p 56% and F p 22%) | 0.0500, 0.0904, 0.0168 | 0.0807 | 0.1458 | 0.0272 | allowed |
| 6.182 | V2 (F p 57%, Sb s 27% and Sb p 14%) | C4 (Sb p 54% and F p 24%) | 0.0027, 0.0025, 0.0228 | 0.0045 | 0.0041 | 0.0369 | weak |

At Γ:

| ΔE (eV) | From | To | r² along x, y, z (Å²) | f along x | f along y | f along z | Kind |
| --- | --- | --- | --- | --- | --- | --- | --- |
| 5.453 | V1 (F p 52%, Sb s 27% and Sb p 19%) | C1 (Sb p 55%, F p 19% and Ga s 13%) | 0.0002, 0.0913, 0.0003 | 0.0003 | 0.1307 | 0.0004 | allowed |
| 5.562 | V1 (F p 52%, Sb s 27% and Sb p 19%) | C2 (Sb p 56% and F p 21%) | 0.0000, 0.1059, 0.0005 | 0.0000 | 0.1546 | 0.0007 | allowed |
| 5.733 | V2 (F p 57%, Sb s 26% and Sb p 15%) | C1 (Sb p 55%, F p 19% and Ga s 13%) | 0.0053, 0.0970, 0.0440 | 0.0080 | 0.1459 | 0.0662 | allowed |
| 5.820 | V3 (F p 57%, Sb s 26% and Sb p 14%) | C1 (Sb p 55%, F p 19% and Ga s 13%) | 0.0022, 0.0661, 0.0118 | 0.0034 | 0.1009 | 0.0180 | allowed |
| 5.841 | V2 (F p 57%, Sb s 26% and Sb p 15%) | C2 (Sb p 56% and F p 21%) | 0.0015, 0.4015, 0.0645 | 0.0023 | 0.6156 | 0.0989 | allowed |
| 5.917 | V1 (F p 52%, Sb s 27% and Sb p 19%) | C3 (Sb p 53%, F p 21% and Ga s 13%) | 0.0049, 0.1719, 0.0267 | 0.0076 | 0.2670 | 0.0415 | allowed |
| 5.928 | V3 (F p 57%, Sb s 26% and Sb p 14%) | C2 (Sb p 56% and F p 21%) | 0.0010, 0.2967, 0.0686 | 0.0015 | 0.4616 | 0.1067 | allowed |
| 5.997 | V4 (F p 61%, Sb s 25% and Sb p 11%) | C1 (Sb p 55%, F p 19% and Ga s 13%) | 0.0018, 0.0116, 0.5320 | 0.0028 | 0.0182 | 0.8374 | allowed |
| 6.105 | V4 (F p 61%, Sb s 25% and Sb p 11%) | C2 (Sb p 56% and F p 21%) | 0.0005, 0.0037, 0.0597 | 0.0008 | 0.0060 | 0.0957 | allowed |
| 6.197 | V2 (F p 57%, Sb s 26% and Sb p 15%) | C3 (Sb p 53%, F p 21% and Ga s 13%) | 0.0019, 0.0676, 0.0494 | 0.0031 | 0.1100 | 0.0804 | allowed |
| 6.270 | V1 (F p 52%, Sb s 27% and Sb p 19%) | C4 (Sb p 50%, F p 23% and Ga s 14%) | 0.0038, 0.1793, 0.0991 | 0.0062 | 0.2951 | 0.1631 | allowed |
| 6.284 | V3 (F p 57%, Sb s 26% and Sb p 14%) | C3 (Sb p 53%, F p 21% and Ga s 13%) | 0.0037, 0.0016, 0.1220 | 0.0061 | 0.0027 | 0.2012 | allowed |

The lowest transition, at (0, 0.5, 0), goes from F p 60%, Sb s 25% and Sb p 13% to Ga s 36%, Sb p 32%, F p 18% and F s 11%. It is allowed, with f = 0.417 along z.

#### The spectrum

These are rows of VASP's imaginary part, every 0.1 eV and then every 0.5, on the 5×4×2 mesh, from just under the gap, before any shift.

```
  frequency dependent IMAGINARY DIELECTRIC FUNCTION (independent particle, no local field effects) density-density
     E(ev)      X         Y         Z        XY        YZ        ZX
    5.100000    0.000000    0.000000    0.000000    0.000000    0.000000    0.000000
    5.200000    0.000000    0.000000    0.000000    0.000000    0.000000    0.000000
    5.300000    0.000000    0.000000    0.000000    0.000000    0.000000    0.000000
    5.400000    0.000007    0.000066    0.000203   -0.000002   -0.000096    0.000012
    5.500000    0.195806    0.578379    1.605188    0.101741   -0.589368   -0.245304
    5.600000    0.434851    0.321523    1.395477    0.036273   -0.281630   -0.436152
    5.700000    0.530705    1.049166    1.850195   -0.093446   -0.397648   -0.222163
    5.800000    2.309851    2.287288    3.332317    0.072071   -0.270334   -0.851009
    5.900000    1.793837    4.830767    3.062412   -0.334853    0.418030   -0.628306
    6.000000    1.677438    3.420602    3.784525    0.695131    0.282369    0.394725
    6.100000    1.807173    4.447425    3.591691    0.258373    0.520953   -0.348211
    6.200000    2.061127    5.038644    3.665895   -0.333484    0.555129   -0.781185
    6.300000    2.105303    4.723724    3.432601   -0.048611    0.047432   -0.590051
    6.400000    2.212152    3.964681    5.440424   -0.518089   -0.583302   -0.430020
    6.500000    1.993258    3.237964    3.768933   -0.496020   -0.430797   -0.119323
    6.600000    2.786453    4.540531    3.934155   -0.285774   -0.546551    0.540387
    6.700000    2.295145    3.721468    3.388765   -0.189620   -0.110559    0.473415
    6.800000    2.092122    2.567856    2.563563   -0.320763   -0.150328    0.406255
    6.900000    1.774003    2.626924    2.556373   -0.297123    0.025218   -0.049413
    7.000000    1.710242    2.551027    2.402952   -0.285197   -0.342010    0.051481
    7.100000    1.624587    2.272768    1.784181   -0.179914   -0.368824    0.004964
    7.200000    1.980534    3.304735    2.347854   -0.420412   -0.451385   -0.032311
    7.300000    1.590460    3.120501    2.291236   -0.497039   -0.751815    0.266575
    7.400000    1.709255    2.985366    2.466177   -0.539855   -0.169977    0.109946
    7.500000    1.773544    2.893983    2.426630   -0.385466   -0.312339    0.355172
    7.600000    1.710779    2.813986    2.384780   -0.319449    0.101541    0.305270
    7.700000    2.314479    3.113911    2.705574   -0.218908    0.380744    0.306760
    7.800000    2.588997    2.653007    2.241464    0.036000    0.322453    0.244899
    7.900000    2.381744    2.622530    2.234608    0.017262    0.399758    0.200952
    8.000000    2.778976    2.893331    2.478907    0.013010    0.489366    0.311419
    8.100000    3.561658    2.468695    2.154353    0.396858    0.281963    0.200688
    8.200000    3.609776    2.423923    2.208529    0.442147    0.168042    0.160639
    8.300000    3.253863    2.406020    2.277862    0.210984    0.137032   -0.043609
    8.400000    3.276192    2.483243    2.345030    0.153863    0.013647   -0.322020
    8.500000    3.114415    2.413859    2.493179    0.054245   -0.032487   -0.186077
    8.600000    2.969809    2.282129    2.253611   -0.059816   -0.091822   -0.241621
    8.700000    2.953360    2.360423    2.188066   -0.166831    0.003714   -0.291974
    8.800000    2.934666    2.123738    2.213826   -0.437425   -0.015805   -0.303135
    8.900000    2.979137    1.972506    2.502256   -0.368706    0.009185   -0.261100
    9.000000    2.490639    1.682050    2.055280   -0.260404    0.034974   -0.113690
    9.100000    2.356399    1.926594    2.183950   -0.285545   -0.107104   -0.019297
    9.200000    2.271238    1.718461    2.135792   -0.153350   -0.114851   -0.071138
    9.300000    2.225957    1.739212    2.097601   -0.161356   -0.185610   -0.080826
    9.400000    2.147919    1.737922    2.054981    0.016175   -0.054027   -0.170228
    9.500000    2.058208    1.615219    2.044298   -0.004055   -0.050229   -0.164712
    9.600000    2.133608    1.795936    1.888369   -0.012029   -0.136294   -0.056082
    9.700000    1.801628    1.601538    1.900352   -0.060225   -0.056971   -0.128781
    9.800000    1.726417    1.654827    1.909563   -0.015823   -0.062578   -0.175333
    9.900000    1.666645    1.640409    1.769420   -0.003322   -0.042068   -0.128510
   10.000000    1.720596    1.691524    1.842097    0.016089   -0.045334   -0.235368
   10.100000    1.743661    1.770912    1.816537    0.104533   -0.125775   -0.212188
   10.200000    1.745436    1.849595    1.795467    0.145267   -0.117336   -0.139193
   10.300000    1.721705    1.751157    1.815686    0.078103   -0.035345   -0.104156
   10.400000    1.839484    1.677147    1.762500    0.068100   -0.027400   -0.059189
   10.500000    1.706681    1.561856    1.566422    0.091866    0.064528   -0.063506
   10.600000    1.731296    1.533068    1.490290    0.047030    0.138278    0.084028
   10.700000    1.743820    1.457652    1.476380    0.111150    0.098537    0.078280
   10.800000    1.696787    1.464882    1.248175    0.056062    0.085557    0.074533
   10.900000    1.516884    1.284357    1.150956    0.141006    0.033542    0.049491
   11.000000    1.699958    1.409857    1.290378    0.094844    0.035724    0.047848
   11.100000    1.584494    1.375711    1.089537    0.071867    0.122139    0.074550
   11.200000    1.556110    1.381751    1.053368    0.104251    0.129231    0.084463
   11.300000    1.404239    1.208364    1.006676    0.085526    0.144231    0.035821
   11.400000    1.322629    1.109796    0.949624    0.090942    0.125066    0.057831
   11.500000    1.263852    1.147380    0.968360    0.153203    0.136597    0.061800
   11.600000    1.392658    1.000712    0.938519    0.098179    0.064505    0.144737
   11.700000    1.416227    1.063415    0.988988    0.150876    0.017460    0.124225
   11.800000    1.101231    0.895649    0.899766    0.093738    0.047957    0.109873
   11.900000    1.015616    0.874439    0.857362    0.090339    0.079362    0.077813
   12.000000    0.986706    0.762313    0.857629    0.144254    0.041492    0.054537
   12.100000    0.985464    0.695700    0.797558    0.133770    0.056397    0.093135
   12.200000    0.914112    0.595226    0.783662    0.062321    0.052722    0.088244
   12.300000    1.063069    0.625789    0.922139    0.045683    0.027812    0.135332
   12.400000    0.880392    0.529210    0.898833    0.069489   -0.000748    0.058766
   12.500000    0.845076    0.526575    0.769652    0.005505    0.006059    0.032002
   12.600000    0.926870    0.652834    0.919209   -0.037911    0.003120    0.072001
   12.700000    0.874154    0.626287    0.782356   -0.014158   -0.016722    0.082173
   12.800000    0.903430    0.703796    0.814978   -0.014148    0.012965    0.125758
   12.900000    0.806428    0.597627    0.845429   -0.070119    0.063783    0.086870
   13.000000    0.823541    0.728081    0.860592   -0.061927    0.076919    0.115942
   13.100000    0.789349    0.711350    0.917768   -0.048614    0.096748    0.041670
   13.200000    0.713199    0.670886    0.864865   -0.004727    0.097359    0.029112
   13.300000    0.727555    0.804049    0.930103    0.020643    0.101038    0.053915
   13.400000    0.672483    0.754303    0.869345    0.086581    0.157745    0.105228
   13.500000    0.708446    0.935171    0.940116    0.077314    0.175406    0.033380
   13.600000    0.698190    0.942483    0.883671    0.094075    0.144255   -0.020532
   13.700000    0.759241    0.925212    0.902841    0.081551    0.130856   -0.034947
   13.800000    0.753054    0.958898    0.856319    0.039895    0.088611   -0.078270
   13.900000    0.831281    1.168885    1.001899    0.078085    0.052252   -0.085309
   14.000000    0.881398    1.115338    1.022771   -0.012440    0.090525   -0.127736
   14.100000    0.984868    1.187272    1.006612    0.037468    0.079035   -0.145427
   14.200000    1.017220    0.983784    0.961025    0.027457    0.104789   -0.140555
   14.300000    0.891054    1.139291    0.971688    0.054222    0.043039   -0.103512
   14.400000    0.883073    0.918451    0.882986    0.002800    0.000235   -0.102133
   14.500000    0.931789    1.062539    1.039880    0.008533    0.028846   -0.034244
   14.600000    0.933033    1.039976    1.005477    0.017749   -0.002862   -0.025836
   14.700000    0.961724    1.008687    1.068866    0.048873    0.012898    0.066334
   14.800000    1.088729    1.085755    1.051835    0.030155    0.016314    0.037320
   14.900000    1.002711    0.962246    1.080763    0.032589    0.013957    0.002576
   15.000000    1.059395    1.124784    1.124452    0.045770   -0.009666    0.009730
   15.100000    1.062048    1.037611    1.139955    0.057694   -0.098783   -0.011480
   15.200000    1.211539    1.140690    1.121312    0.026539   -0.035193   -0.033844
   15.300000    1.243477    1.203786    1.159943    0.030993   -0.056038   -0.067108
   15.500000    1.261909    1.216672    1.191230    0.005419    0.072790    0.002952
   16.000000    1.247808    1.139788    1.205540   -0.033320    0.008472    0.084109
   16.500000    1.303919    1.245287    1.189383   -0.009538   -0.005044    0.076606
   17.000000    1.165341    1.133415    1.128350    0.004383   -0.014022    0.063952
   17.500000    1.203789    1.308743    1.220819    0.055187   -0.002779    0.018003
   18.000000    1.255899    1.181598    1.171517    0.078284    0.001733   -0.038061
   18.500000    1.210817    1.183013    1.248101    0.022248    0.040958    0.026373
   19.000000    1.145945    1.115186    1.181172   -0.027548    0.014362    0.027797
   19.500000    1.170740    1.055535    1.171887    0.050304   -0.022591    0.025916
   20.000000    1.048388    1.121361    1.161945    0.007355   -0.014911    0.041279
   20.500000    0.952833    1.137048    1.159478   -0.027491   -0.029150   -0.054882
   21.000000    0.906404    1.013424    0.968912   -0.025836   -0.024701    0.004569
   21.500000    0.840573    0.958448    1.020891   -0.049478   -0.040641    0.002268
   22.000000    0.793737    0.842872    0.878973   -0.011014    0.012645   -0.047605
   22.500000    0.791377    0.806717    0.751288   -0.028693   -0.001496   -0.004937
   23.000000    0.708897    0.742723    0.746696   -0.002613   -0.007583   -0.015758
   23.500000    0.735650    0.666189    0.681735   -0.021135   -0.019703   -0.008053
   24.000000    0.679626    0.634729    0.611827   -0.005329    0.007745   -0.005578
```

Every transition under 30 eV was moved up by the 0.925 eV that brings the gap to HSE06's, with its dipole kept, and ε₁ was found again. That takes the mean static permittivity from 2.67 to 2.52, with principal values from 2.41 to 2.60.

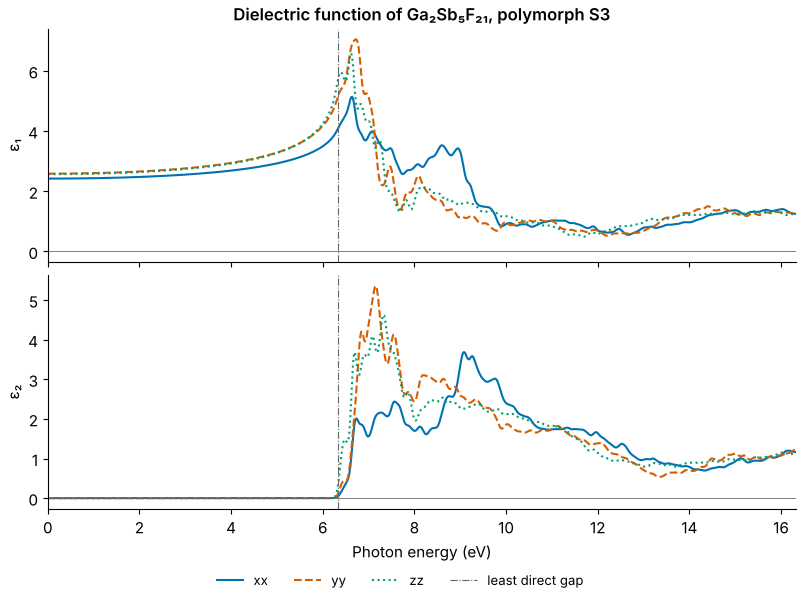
The real (top) and imaginary (bottom) diagonal parts of the dielectric tensor from independent transitions in r²SCAN+rVV10, moved up by 0.92 eV to HSE06's gap, smoothed by 0.05 eV.

The table gives the tensor that results, in the axes above, each value as a mean over 0.02 eV. The complex index is n + ik = √ε, the absorption coefficient is α = 4πk/λ, and the reflectance face on is |(√ε − 1)/(√ε + 1)|². In the table n, k and α are those of the mean of the tensor's diagonal, and R is the mean over its three principal polarisations.

| Energy (eV) | ε₁ xx | ε₁ yy | ε₁ zz | ε₁ xy | ε₁ xz | ε₁ yz | ε₂ xx | ε₂ yy | ε₂ zz | ε₂ xy | ε₂ xz | ε₂ yz | n | k | α (1/µm) | R (%) |
| --- | --- | --- | --- | --- | --- | --- | --- | --- | --- | --- | --- | --- | --- | --- | --- | --- |
| 0.0 | 2.42 | 2.59 | 2.57 | -0.02 | -0.02 | -0.02 | 0.00 | 0.00 | 0.00 | 0.00 | 0.00 | 0.00 | 1.589 | 0.000 | 0.00 | 5.2 |
| 0.5 | 2.42 | 2.59 | 2.57 | -0.02 | -0.02 | -0.02 | 0.00 | 0.00 | 0.00 | 0.00 | 0.00 | 0.00 | 1.590 | 0.000 | 0.00 | 5.2 |
| 1.0 | 2.43 | 2.60 | 2.58 | -0.02 | -0.02 | -0.02 | 0.00 | 0.00 | 0.00 | 0.00 | 0.00 | 0.00 | 1.594 | 0.000 | 0.00 | 5.2 |
| 1.5 | 2.45 | 2.62 | 2.61 | -0.03 | -0.02 | -0.02 | 0.00 | 0.00 | 0.00 | 0.00 | 0.00 | 0.00 | 1.600 | 0.000 | 0.00 | 5.3 |
| 2.0 | 2.48 | 2.66 | 2.64 | -0.03 | -0.02 | -0.02 | 0.00 | 0.00 | 0.00 | 0.00 | 0.00 | 0.00 | 1.609 | 0.000 | 0.00 | 5.5 |
| 2.5 | 2.51 | 2.70 | 2.68 | -0.03 | -0.03 | -0.02 | 0.00 | 0.00 | 0.00 | 0.00 | 0.00 | 0.00 | 1.622 | 0.000 | 0.00 | 5.6 |
| 3.0 | 2.55 | 2.76 | 2.74 | -0.03 | -0.03 | -0.02 | 0.00 | 0.00 | 0.00 | 0.00 | 0.00 | 0.00 | 1.639 | 0.000 | 0.00 | 5.9 |
| 3.5 | 2.61 | 2.84 | 2.82 | -0.03 | -0.03 | -0.02 | 0.00 | 0.00 | 0.00 | 0.00 | 0.00 | 0.00 | 1.660 | 0.000 | 0.00 | 6.2 |
| 4.0 | 2.69 | 2.94 | 2.92 | -0.03 | -0.04 | -0.03 | 0.00 | 0.00 | 0.00 | 0.00 | 0.00 | 0.00 | 1.688 | 0.000 | 0.00 | 6.6 |
| 4.5 | 2.79 | 3.08 | 3.07 | -0.04 | -0.04 | -0.03 | 0.00 | 0.00 | 0.00 | 0.00 | 0.00 | 0.00 | 1.726 | 0.000 | 0.00 | 7.1 |
| 5.0 | 2.93 | 3.29 | 3.27 | -0.04 | -0.05 | -0.04 | 0.00 | 0.00 | 0.00 | 0.00 | 0.00 | 0.00 | 1.778 | 0.000 | 0.00 | 7.8 |
| 5.4 | 3.08 | 3.52 | 3.52 | -0.05 | -0.07 | -0.05 | 0.00 | 0.00 | 0.00 | 0.00 | 0.00 | 0.00 | 1.837 | 0.000 | 0.00 | 8.7 |
| 5.5 | 3.13 | 3.60 | 3.60 | -0.05 | -0.08 | -0.05 | 0.00 | 0.00 | 0.00 | 0.00 | 0.00 | 0.00 | 1.855 | 0.000 | 0.00 | 9.0 |
| 5.6 | 3.19 | 3.68 | 3.69 | -0.05 | -0.08 | -0.06 | 0.00 | 0.00 | 0.00 | 0.00 | 0.00 | 0.00 | 1.876 | 0.000 | 0.00 | 9.3 |
| 5.7 | 3.25 | 3.78 | 3.79 | -0.05 | -0.09 | -0.06 | 0.00 | 0.00 | 0.00 | 0.00 | 0.00 | 0.00 | 1.899 | 0.000 | 0.00 | 9.6 |
| 5.8 | 3.32 | 3.89 | 3.91 | -0.06 | -0.10 | -0.07 | 0.00 | 0.00 | 0.00 | 0.00 | 0.00 | 0.00 | 1.925 | 0.000 | 0.00 | 10.0 |
| 5.9 | 3.40 | 4.02 | 4.06 | -0.06 | -0.12 | -0.08 | 0.00 | 0.00 | 0.00 | 0.00 | 0.00 | 0.00 | 1.956 | 0.000 | 0.00 | 10.4 |
| 6.0 | 3.49 | 4.17 | 4.24 | -0.06 | -0.13 | -0.10 | 0.00 | 0.00 | 0.00 | 0.00 | 0.00 | 0.00 | 1.992 | 0.000 | 0.00 | 11.0 |
| 6.1 | 3.61 | 4.36 | 4.47 | -0.06 | -0.16 | -0.12 | 0.00 | 0.00 | 0.00 | 0.00 | 0.00 | 0.00 | 2.036 | 0.000 | 0.00 | 11.6 |
| 6.2 | 3.76 | 4.60 | 4.79 | -0.06 | -0.20 | -0.16 | 0.00 | 0.00 | 0.00 | 0.00 | 0.00 | 0.00 | 2.093 | 0.000 | 0.00 | 12.4 |
| 6.3 | 3.97 | 4.96 | 5.36 | -0.05 | -0.29 | -0.25 | 0.00 | 0.00 | 0.00 | 0.00 | 0.00 | 0.00 | 2.182 | 0.000 | 0.00 | 13.7 |
| 6.4 | 4.28 | 5.47 | 6.18 | -0.04 | -0.41 | -0.41 | 0.14 | 0.41 | 1.14 | 0.07 | -0.19 | -0.40 | 2.308 | 0.122 | 7.93 | 15.6 |
| 6.5 | 4.51 | 5.57 | 5.37 | -0.16 | -0.31 | 0.16 | 0.37 | 0.37 | 1.62 | 0.06 | -0.40 | -0.42 | 2.276 | 0.172 | 11.33 | 15.6 |
| 6.6 | 5.02 | 6.81 | 6.89 | -0.21 | -0.26 | -0.12 | 0.43 | 0.65 | 1.05 | -0.05 | -0.23 | -0.19 | 2.502 | 0.142 | 9.52 | 18.4 |
| 6.7 | 4.69 | 6.91 | 4.29 | 0.19 | -0.02 | 0.49 | 2.28 | 1.95 | 4.17 | -0.11 | -0.91 | -0.39 | 2.376 | 0.589 | 40.00 | 19.8 |
| 6.8 | 3.99 | 7.05 | 5.03 | -0.15 | 0.40 | 0.84 | 1.61 | 3.87 | 2.45 | -0.04 | -0.57 | -0.11 | 2.380 | 0.555 | 38.24 | 18.5 |
| 6.9 | 3.59 | 4.87 | 4.45 | 0.05 | 0.56 | 0.16 | 1.90 | 3.53 | 3.80 | 0.85 | 0.25 | 0.30 | 2.190 | 0.703 | 49.14 | 17.7 |
| 7.0 | 3.95 | 5.07 | 4.42 | -0.48 | -0.74 | 0.24 | 1.37 | 4.90 | 3.15 | 0.20 | 0.20 | 0.31 | 2.231 | 0.704 | 49.94 | 18.2 |
| 7.1 | 4.15 | 4.50 | 3.30 | -0.62 | 0.00 | -0.50 | 2.07 | 5.41 | 4.95 | -0.19 | -1.14 | 0.74 | 2.206 | 0.940 | 67.63 | 21.2 |
| 7.2 | 3.66 | 2.31 | 3.63 | -0.35 | 0.25 | -1.02 | 2.19 | 5.73 | 3.56 | -0.10 | -0.55 | 0.39 | 2.023 | 0.946 | 69.01 | 20.3 |
| 7.3 | 3.45 | 2.33 | 3.68 | -0.57 | 0.75 | -0.40 | 2.19 | 4.16 | 4.87 | -0.60 | -0.55 | -1.02 | 2.006 | 0.933 | 69.03 | 18.9 |
| 7.4 | 3.42 | 2.66 | 1.99 | -0.10 | 0.79 | -0.14 | 2.19 | 3.22 | 4.03 | -0.56 | -0.24 | -0.49 | 1.848 | 0.852 | 63.88 | 17.1 |
| 7.5 | 3.72 | 3.11 | 2.14 | -0.05 | 0.94 | 0.03 | 2.22 | 3.95 | 3.72 | -0.24 | 0.25 | -0.62 | 1.928 | 0.854 | 64.94 | 17.6 |
| 7.6 | 2.91 | 1.60 | 1.51 | -0.12 | 0.29 | 0.15 | 2.31 | 3.81 | 3.41 | -0.18 | 0.51 | -0.13 | 1.698 | 0.936 | 72.07 | 17.1 |
| 7.7 | 2.48 | 1.05 | 1.10 | -0.08 | -0.10 | 0.17 | 2.37 | 3.10 | 2.91 | -0.36 | 0.56 | -0.32 | 1.539 | 0.907 | 70.82 | 15.8 |
| 7.8 | 2.64 | 1.98 | 1.85 | -0.03 | -0.13 | -0.06 | 1.79 | 2.54 | 2.40 | -0.31 | 0.00 | 0.08 | 1.623 | 0.691 | 54.63 | 12.1 |
| 7.9 | 2.63 | 1.84 | 1.21 | 0.01 | 0.10 | -0.18 | 1.83 | 2.72 | 2.77 | -0.30 | 0.07 | -0.31 | 1.579 | 0.773 | 61.89 | 13.6 |
| 8.0 | 2.78 | 2.13 | 1.64 | 0.02 | 0.04 | -0.01 | 1.64 | 2.31 | 1.80 | -0.22 | 0.06 | -0.38 | 1.595 | 0.601 | 48.76 | 10.4 |
| 8.1 | 2.98 | 2.73 | 2.18 | -0.21 | 0.19 | 0.04 | 1.85 | 2.93 | 2.17 | -0.29 | -0.07 | -0.42 | 1.751 | 0.661 | 54.27 | 12.6 |
| 8.2 | 2.75 | 2.13 | 2.10 | -0.02 | 0.36 | 0.04 | 1.65 | 3.05 | 2.19 | -0.50 | 0.15 | -0.54 | 1.672 | 0.687 | 57.06 | 12.4 |
| 8.3 | 3.15 | 1.89 | 2.13 | 0.15 | 0.12 | 0.72 | 1.64 | 2.99 | 2.38 | -0.53 | 0.12 | -0.32 | 1.693 | 0.690 | 58.07 | 13.6 |
| 8.4 | 3.11 | 1.71 | 1.93 | 0.38 | 0.15 | 0.60 | 1.76 | 2.97 | 2.45 | -0.46 | 0.36 | -0.39 | 1.664 | 0.719 | 61.23 | 13.8 |
| 8.5 | 3.27 | 1.63 | 1.91 | 0.30 | 0.02 | 0.73 | 1.76 | 2.94 | 2.42 | -0.27 | 0.33 | 0.09 | 1.667 | 0.712 | 61.37 | 13.9 |
| 8.6 | 3.57 | 1.76 | 1.94 | 0.39 | 0.00 | 0.66 | 2.17 | 2.92 | 2.58 | -0.22 | 0.30 | 0.27 | 1.724 | 0.741 | 64.59 | 14.6 |
| 8.7 | 3.35 | 1.20 | 1.63 | 0.52 | -0.13 | 0.32 | 2.57 | 2.78 | 2.21 | -0.10 | 0.26 | 0.33 | 1.630 | 0.773 | 68.17 | 14.3 |
| 8.8 | 3.07 | 1.35 | 1.62 | 0.30 | -0.20 | 0.23 | 2.65 | 2.84 | 2.68 | 0.09 | 0.38 | 0.42 | 1.644 | 0.829 | 73.94 | 15.0 |
| 8.9 | 3.41 | 1.31 | 1.68 | 0.40 | -0.13 | 0.03 | 2.71 | 3.04 | 2.51 | 0.00 | 0.29 | 0.55 | 1.676 | 0.822 | 74.13 | 15.3 |
| 9.0 | 3.44 | 1.15 | 1.53 | 0.45 | -0.32 | -0.07 | 3.40 | 2.49 | 2.21 | 0.34 | 0.26 | 0.29 | 1.647 | 0.820 | 74.76 | 14.8 |
| 9.1 | 2.43 | 1.04 | 1.60 | 0.06 | -0.43 | -0.17 | 3.81 | 2.56 | 2.24 | 0.48 | 0.22 | 0.22 | 1.584 | 0.906 | 83.57 | 15.5 |
| 9.2 | 2.30 | 1.18 | 1.60 | -0.13 | -0.53 | -0.13 | 3.38 | 2.40 | 2.33 | 0.23 | 0.03 | 0.16 | 1.563 | 0.865 | 80.69 | 14.8 |
| 9.3 | 1.56 | 1.20 | 1.56 | -0.13 | -0.29 | -0.21 | 3.41 | 2.50 | 2.34 | 0.14 | -0.29 | 0.09 | 1.508 | 0.913 | 86.03 | 15.3 |
| 9.4 | 1.50 | 0.94 | 1.48 | -0.26 | -0.17 | -0.14 | 3.17 | 2.49 | 2.43 | 0.12 | -0.20 | -0.04 | 1.467 | 0.919 | 87.52 | 15.5 |
| 9.5 | 1.48 | 0.94 | 1.32 | -0.24 | -0.22 | -0.07 | 3.00 | 2.31 | 2.23 | -0.04 | -0.20 | -0.13 | 1.423 | 0.882 | 84.97 | 14.5 |
| 9.6 | 1.50 | 0.95 | 1.33 | -0.31 | -0.11 | 0.00 | 2.89 | 2.28 | 2.12 | -0.09 | -0.30 | -0.03 | 1.413 | 0.860 | 83.67 | 14.0 |
| 9.7 | 1.35 | 0.74 | 1.34 | -0.19 | -0.10 | 0.00 | 2.97 | 2.22 | 2.21 | -0.43 | -0.25 | -0.05 | 1.390 | 0.888 | 87.30 | 14.5 |
| 9.8 | 1.00 | 0.64 | 1.33 | 0.10 | 0.08 | -0.01 | 3.11 | 2.03 | 2.28 | -0.41 | -0.30 | 0.04 | 1.352 | 0.915 | 90.84 | 15.0 |
| 9.9 | 0.79 | 0.85 | 1.11 | 0.11 | 0.14 | -0.06 | 2.65 | 1.65 | 2.12 | -0.26 | -0.17 | 0.03 | 1.273 | 0.840 | 84.29 | 13.2 |
| 10.0 | 0.93 | 0.97 | 1.18 | 0.19 | 0.06 | -0.12 | 2.37 | 1.88 | 2.18 | -0.28 | 0.00 | -0.09 | 1.305 | 0.821 | 83.24 | 12.9 |
| 10.1 | 0.93 | 0.83 | 1.19 | 0.26 | 0.00 | -0.03 | 2.29 | 1.75 | 2.05 | -0.17 | -0.10 | -0.13 | 1.273 | 0.797 | 81.55 | 12.3 |
| 10.2 | 0.81 | 0.90 | 1.05 | 0.26 | -0.02 | -0.02 | 2.26 | 1.71 | 2.06 | -0.17 | -0.08 | -0.15 | 1.251 | 0.803 | 83.01 | 12.5 |
| 10.3 | 0.96 | 1.02 | 1.06 | 0.31 | -0.09 | 0.10 | 2.14 | 1.70 | 2.02 | 0.02 | -0.12 | -0.07 | 1.268 | 0.771 | 80.44 | 11.8 |
| 10.4 | 0.92 | 0.98 | 1.04 | 0.18 | 0.05 | 0.03 | 2.06 | 1.62 | 2.02 | 0.01 | -0.21 | -0.02 | 1.249 | 0.761 | 80.26 | 11.4 |
| 10.5 | 0.90 | 1.08 | 0.91 | 0.15 | 0.07 | 0.01 | 2.08 | 1.73 | 1.91 | 0.00 | -0.11 | -0.11 | 1.245 | 0.766 | 81.54 | 11.5 |
| 10.6 | 0.82 | 0.96 | 0.97 | 0.12 | 0.00 | 0.11 | 1.90 | 1.69 | 1.94 | -0.03 | -0.14 | -0.10 | 1.221 | 0.756 | 81.17 | 11.3 |
| 10.7 | 0.89 | 1.07 | 0.96 | 0.19 | 0.03 | 0.07 | 1.75 | 1.66 | 1.98 | -0.01 | -0.19 | -0.06 | 1.228 | 0.732 | 79.36 | 10.8 |
| 10.8 | 0.94 | 0.98 | 0.82 | 0.23 | 0.07 | 0.07 | 1.78 | 1.77 | 1.92 | -0.05 | -0.16 | -0.02 | 1.214 | 0.750 | 82.11 | 11.3 |
| 10.9 | 0.97 | 0.99 | 0.86 | 0.24 | 0.04 | 0.07 | 1.69 | 1.66 | 1.78 | 0.00 | -0.19 | -0.05 | 1.202 | 0.712 | 78.66 | 10.4 |
| 11.0 | 1.05 | 1.03 | 0.84 | 0.23 | 0.15 | 0.05 | 1.72 | 1.73 | 1.81 | 0.10 | -0.24 | -0.10 | 1.220 | 0.719 | 80.15 | 10.5 |
| 11.1 | 1.01 | 0.93 | 0.76 | 0.18 | 0.21 | 0.12 | 1.73 | 1.83 | 1.81 | 0.13 | -0.16 | -0.12 | 1.205 | 0.743 | 83.55 | 11.2 |
| 11.2 | 1.00 | 0.74 | 0.71 | 0.07 | 0.22 | 0.22 | 1.75 | 1.74 | 1.83 | 0.12 | -0.14 | -0.07 | 1.177 | 0.754 | 85.58 | 11.6 |
| 11.3 | 1.08 | 0.74 | 0.64 | 0.12 | 0.24 | 0.19 | 1.78 | 1.69 | 1.76 | 0.05 | -0.09 | -0.02 | 1.172 | 0.744 | 85.17 | 11.5 |
| 11.4 | 0.92 | 0.72 | 0.56 | 0.12 | 0.22 | 0.19 | 1.71 | 1.55 | 1.56 | 0.08 | -0.06 | 0.07 | 1.117 | 0.718 | 82.99 | 11.0 |
| 11.5 | 0.92 | 0.66 | 0.55 | 0.11 | 0.27 | 0.18 | 1.81 | 1.61 | 1.56 | 0.06 | 0.04 | 0.12 | 1.122 | 0.741 | 86.33 | 11.7 |
| 11.6 | 0.91 | 0.69 | 0.57 | 0.12 | 0.17 | 0.08 | 1.75 | 1.47 | 1.50 | 0.10 | 0.08 | 0.12 | 1.109 | 0.709 | 83.37 | 10.7 |
| 11.7 | 0.81 | 0.68 | 0.44 | 0.07 | 0.16 | 0.08 | 1.73 | 1.49 | 1.33 | 0.08 | 0.07 | 0.08 | 1.069 | 0.708 | 83.99 | 10.9 |
| 11.8 | 0.73 | 0.62 | 0.58 | 0.12 | 0.10 | 0.06 | 1.65 | 1.36 | 1.18 | 0.12 | 0.08 | 0.05 | 1.044 | 0.669 | 79.96 | 9.8 |
| 11.9 | 0.91 | 0.74 | 0.66 | 0.06 | 0.14 | 0.08 | 1.57 | 1.36 | 1.24 | 0.08 | 0.02 | 0.05 | 1.086 | 0.640 | 77.19 | 8.9 |
| 12.0 | 0.64 | 0.70 | 0.55 | 0.06 | 0.12 | 0.16 | 1.67 | 1.37 | 1.13 | 0.07 | 0.07 | 0.08 | 1.037 | 0.670 | 81.54 | 10.0 |
| 12.1 | 0.71 | 0.61 | 0.68 | 0.08 | 0.09 | 0.06 | 1.55 | 1.41 | 1.05 | 0.11 | 0.08 | 0.16 | 1.039 | 0.644 | 78.93 | 9.1 |
| 12.2 | 0.62 | 0.51 | 0.69 | 0.03 | 0.07 | 0.05 | 1.43 | 1.27 | 1.04 | 0.11 | 0.04 | 0.14 | 0.998 | 0.626 | 77.35 | 8.9 |
| 12.3 | 0.63 | 0.58 | 0.76 | 0.06 | 0.12 | 0.04 | 1.38 | 1.13 | 0.94 | 0.09 | 0.03 | 0.10 | 0.994 | 0.577 | 71.89 | 7.7 |
| 12.4 | 0.72 | 0.63 | 0.84 | 0.08 | 0.12 | 0.00 | 1.26 | 1.11 | 0.92 | 0.11 | 0.05 | 0.12 | 1.011 | 0.543 | 68.20 | 6.9 |
| 12.5 | 0.75 | 0.57 | 0.83 | 0.00 | 0.13 | -0.05 | 1.51 | 1.05 | 1.03 | 0.13 | 0.21 | 0.09 | 1.028 | 0.581 | 73.67 | 7.7 |
| 12.6 | 0.62 | 0.63 | 0.86 | 0.03 | 0.04 | -0.03 | 1.34 | 1.04 | 0.95 | 0.14 | 0.12 | 0.03 | 1.003 | 0.551 | 70.41 | 7.1 |
| 12.7 | 0.55 | 0.58 | 0.84 | -0.03 | 0.02 | 0.00 | 1.13 | 0.93 | 0.92 | 0.11 | 0.12 | 0.05 | 0.961 | 0.515 | 66.31 | 6.6 |
| 12.8 | 0.62 | 0.63 | 0.89 | 0.00 | 0.00 | 0.03 | 1.08 | 0.91 | 0.87 | 0.08 | 0.09 | 0.06 | 0.975 | 0.489 | 63.42 | 5.9 |
| 12.9 | 0.71 | 0.62 | 0.89 | 0.01 | 0.03 | -0.02 | 0.98 | 0.81 | 0.89 | 0.14 | 0.06 | 0.06 | 0.975 | 0.458 | 59.88 | 5.2 |
| 13.0 | 0.82 | 0.68 | 0.99 | -0.06 | 0.03 | 0.00 | 0.97 | 0.72 | 0.81 | 0.15 | 0.10 | 0.05 | 1.001 | 0.416 | 54.88 | 4.2 |
| 13.1 | 0.76 | 0.74 | 1.05 | -0.10 | 0.03 | -0.01 | 0.97 | 0.62 | 0.78 | 0.09 | 0.08 | 0.05 | 1.003 | 0.395 | 52.43 | 3.9 |
| 13.2 | 0.85 | 0.83 | 1.08 | -0.08 | 0.00 | -0.03 | 1.07 | 0.66 | 0.94 | 0.05 | 0.13 | 0.03 | 1.049 | 0.424 | 56.78 | 4.2 |
| 13.3 | 0.78 | 0.91 | 1.08 | -0.07 | -0.04 | 0.01 | 0.90 | 0.52 | 0.87 | 0.06 | 0.06 | -0.02 | 1.030 | 0.370 | 49.89 | 3.4 |
| 13.4 | 0.79 | 1.03 | 1.01 | -0.11 | -0.02 | -0.01 | 0.90 | 0.54 | 0.83 | 0.03 | 0.03 | 0.02 | 1.037 | 0.363 | 49.35 | 3.3 |
| 13.5 | 0.93 | 1.14 | 1.15 | -0.06 | 0.04 | 0.02 | 0.88 | 0.62 | 0.89 | -0.05 | 0.03 | -0.01 | 1.097 | 0.363 | 49.62 | 3.2 |
| 13.6 | 0.88 | 1.10 | 1.05 | -0.05 | 0.02 | 0.02 | 0.87 | 0.64 | 0.81 | 0.00 | 0.07 | 0.01 | 1.069 | 0.362 | 49.85 | 3.1 |
| 13.7 | 0.95 | 1.18 | 1.17 | -0.02 | 0.03 | 0.07 | 0.85 | 0.67 | 0.81 | -0.03 | 0.09 | 0.01 | 1.105 | 0.351 | 48.75 | 3.0 |
| 13.8 | 0.94 | 1.21 | 1.21 | -0.04 | -0.02 | 0.10 | 0.79 | 0.61 | 0.84 | -0.05 | 0.09 | 0.04 | 1.109 | 0.336 | 47.02 | 2.8 |
| 13.9 | 0.99 | 1.28 | 1.19 | 0.03 | -0.02 | 0.07 | 0.82 | 0.72 | 0.91 | -0.07 | 0.11 | 0.08 | 1.134 | 0.360 | 50.72 | 3.2 |
| 14.0 | 0.97 | 1.27 | 1.23 | 0.05 | -0.10 | 0.09 | 0.80 | 0.71 | 0.89 | -0.06 | 0.09 | 0.06 | 1.132 | 0.353 | 50.07 | 3.2 |
| 14.1 | 1.01 | 1.33 | 1.19 | 0.09 | -0.07 | 0.06 | 0.71 | 0.67 | 0.87 | -0.03 | 0.03 | 0.08 | 1.134 | 0.332 | 47.44 | 2.9 |
| 14.2 | 1.06 | 1.43 | 1.23 | 0.09 | -0.04 | 0.07 | 0.74 | 0.77 | 0.92 | 0.00 | 0.04 | 0.08 | 1.166 | 0.345 | 49.72 | 3.1 |
| 14.3 | 1.10 | 1.38 | 1.21 | 0.08 | -0.06 | 0.07 | 0.70 | 0.79 | 0.89 | 0.08 | 0.11 | 0.16 | 1.159 | 0.342 | 49.55 | 3.0 |
| 14.4 | 1.20 | 1.57 | 1.29 | 0.04 | -0.14 | 0.02 | 0.72 | 0.85 | 0.90 | 0.07 | 0.05 | 0.17 | 1.211 | 0.340 | 49.62 | 3.3 |
| 14.5 | 1.19 | 1.34 | 1.21 | 0.02 | -0.12 | -0.04 | 0.77 | 1.04 | 0.95 | 0.10 | -0.02 | 0.17 | 1.183 | 0.389 | 57.21 | 3.8 |
| 14.6 | 1.25 | 1.35 | 1.23 | -0.02 | -0.13 | -0.09 | 0.80 | 0.96 | 0.94 | 0.09 | -0.02 | 0.16 | 1.190 | 0.378 | 55.87 | 3.7 |
| 14.7 | 1.23 | 1.41 | 1.24 | -0.02 | -0.09 | -0.11 | 0.78 | 0.94 | 0.90 | 0.05 | -0.08 | 0.10 | 1.194 | 0.366 | 54.57 | 3.5 |
| 14.8 | 1.37 | 1.45 | 1.31 | -0.04 | -0.11 | -0.09 | 0.81 | 1.13 | 1.04 | 0.08 | -0.06 | 0.07 | 1.239 | 0.400 | 60.07 | 4.2 |
| 14.9 | 1.36 | 1.36 | 1.30 | -0.05 | -0.08 | -0.04 | 0.87 | 1.08 | 1.02 | -0.01 | -0.13 | 0.09 | 1.226 | 0.405 | 61.12 | 4.2 |
| 15.0 | 1.40 | 1.30 | 1.28 | 0.01 | -0.04 | -0.06 | 0.91 | 1.16 | 0.97 | 0.03 | -0.13 | 0.06 | 1.224 | 0.414 | 62.91 | 4.4 |
| 15.1 | 1.32 | 1.20 | 1.26 | 0.00 | 0.01 | -0.07 | 0.99 | 1.01 | 0.95 | 0.03 | -0.13 | 0.08 | 1.196 | 0.411 | 62.89 | 4.2 |
| 15.2 | 1.18 | 1.23 | 1.27 | -0.02 | 0.06 | -0.12 | 0.95 | 1.18 | 0.99 | 0.07 | -0.11 | 0.06 | 1.191 | 0.436 | 67.10 | 4.6 |
| 15.3 | 1.31 | 1.20 | 1.27 | -0.05 | 0.07 | -0.09 | 0.88 | 0.95 | 0.93 | 0.01 | -0.10 | 0.00 | 1.187 | 0.388 | 60.09 | 3.8 |
| 15.4 | 1.30 | 1.29 | 1.35 | -0.01 | 0.12 | -0.07 | 0.95 | 1.04 | 1.03 | 0.01 | -0.06 | 0.00 | 1.220 | 0.413 | 64.51 | 4.4 |
| 15.5 | 1.30 | 1.18 | 1.26 | 0.02 | 0.09 | -0.07 | 0.95 | 1.06 | 1.06 | 0.00 | -0.02 | 0.00 | 1.196 | 0.429 | 67.36 | 4.5 |
| 15.6 | 1.36 | 1.29 | 1.32 | 0.00 | 0.11 | -0.07 | 0.97 | 0.98 | 1.05 | 0.05 | 0.03 | 0.01 | 1.222 | 0.410 | 64.82 | 4.3 |
| 15.7 | 1.42 | 1.34 | 1.31 | -0.03 | 0.06 | -0.06 | 1.03 | 1.02 | 1.04 | 0.05 | 0.03 | 0.01 | 1.236 | 0.416 | 66.16 | 4.4 |
| 15.8 | 1.31 | 1.21 | 1.31 | -0.02 | 0.02 | -0.08 | 1.03 | 1.03 | 1.09 | 0.03 | 0.01 | 0.00 | 1.210 | 0.434 | 69.48 | 4.6 |
| 15.9 | 1.39 | 1.37 | 1.35 | -0.03 | 0.02 | -0.10 | 1.05 | 1.09 | 1.09 | 0.06 | 0.01 | 0.00 | 1.247 | 0.431 | 69.53 | 4.7 |
| 16.0 | 1.40 | 1.28 | 1.28 | -0.03 | 0.03 | -0.07 | 1.05 | 1.03 | 1.12 | 0.06 | -0.03 | -0.11 | 1.228 | 0.434 | 70.44 | 4.7 |
| 16.1 | 1.37 | 1.31 | 1.19 | -0.07 | 0.01 | 0.00 | 1.22 | 1.15 | 1.18 | 0.04 | -0.03 | -0.04 | 1.232 | 0.480 | 78.32 | 5.5 |
| 16.2 | 1.29 | 1.31 | 1.27 | -0.04 | 0.02 | 0.00 | 1.20 | 1.12 | 1.07 | 0.01 | -0.03 | -0.04 | 1.227 | 0.461 | 75.62 | 5.1 |
| 16.3 | 1.26 | 1.19 | 1.20 | -0.06 | 0.08 | -0.01 | 1.19 | 1.27 | 1.16 | 0.02 | -0.07 | 0.03 | 1.210 | 0.498 | 82.30 | 5.7 |
| 16.5 | 1.27 | 1.18 | 1.20 | -0.07 | 0.10 | -0.07 | 1.16 | 1.14 | 1.10 | 0.01 | 0.06 | 0.04 | 1.200 | 0.473 | 79.15 | 5.3 |
| 17.0 | 1.15 | 1.17 | 1.19 | -0.04 | 0.04 | -0.05 | 1.19 | 1.20 | 1.21 | -0.02 | 0.09 | -0.05 | 1.192 | 0.503 | 86.66 | 5.7 |
| 17.5 | 1.04 | 1.09 | 1.07 | 0.00 | -0.05 | -0.03 | 1.15 | 1.18 | 1.17 | -0.02 | 0.01 | -0.06 | 1.151 | 0.507 | 89.94 | 5.7 |
| 18.0 | 0.95 | 1.06 | 1.00 | 0.00 | -0.03 | 0.00 | 1.15 | 1.13 | 1.16 | -0.05 | 0.04 | -0.03 | 1.125 | 0.509 | 92.87 | 5.8 |
| 18.5 | 0.89 | 0.96 | 0.91 | 0.05 | -0.01 | 0.05 | 1.17 | 1.32 | 1.16 | -0.01 | 0.02 | 0.01 | 1.104 | 0.551 | 103.26 | 6.7 |
| 19.0 | 0.87 | 0.93 | 1.06 | -0.05 | 0.00 | 0.04 | 1.21 | 1.21 | 1.11 | 0.00 | -0.06 | 0.03 | 1.111 | 0.528 | 101.77 | 6.2 |
| 19.5 | 0.82 | 0.82 | 0.91 | 0.01 | -0.03 | -0.01 | 1.16 | 1.12 | 1.20 | 0.05 | -0.03 | 0.03 | 1.070 | 0.542 | 107.19 | 6.5 |
| 20.0 | 0.71 | 0.71 | 0.81 | 0.03 | -0.03 | -0.04 | 1.16 | 1.16 | 1.21 | -0.01 | -0.02 | 0.03 | 1.033 | 0.570 | 115.50 | 7.3 |
| 20.5 | 0.66 | 0.77 | 0.74 | -0.03 | 0.03 | -0.04 | 1.16 | 1.10 | 1.20 | 0.04 | 0.04 | 0.00 | 1.022 | 0.566 | 117.50 | 7.3 |
| 21.0 | 0.59 | 0.70 | 0.67 | -0.06 | -0.02 | -0.03 | 1.00 | 1.12 | 1.13 | -0.02 | 0.02 | -0.04 | 0.981 | 0.553 | 117.76 | 7.3 |
| 21.5 | 0.57 | 0.63 | 0.57 | 0.00 | -0.02 | -0.04 | 0.93 | 1.12 | 1.17 | 0.00 | -0.02 | -0.02 | 0.953 | 0.564 | 122.86 | 7.8 |
| 22.0 | 0.55 | 0.54 | 0.51 | 0.01 | -0.03 | -0.01 | 0.93 | 1.06 | 0.99 | -0.01 | -0.01 | -0.02 | 0.912 | 0.545 | 121.58 | 7.7 |
| 22.5 | 0.54 | 0.48 | 0.41 | 0.03 | -0.03 | 0.01 | 0.79 | 0.89 | 0.95 | -0.04 | -0.02 | -0.03 | 0.859 | 0.510 | 116.32 | 7.6 |
| 23.0 | 0.54 | 0.49 | 0.37 | 0.02 | 0.02 | -0.01 | 0.80 | 0.87 | 0.83 | 0.00 | -0.04 | 0.01 | 0.844 | 0.494 | 115.09 | 7.4 |
| 23.5 | 0.53 | 0.47 | 0.45 | 0.02 | 0.03 | -0.04 | 0.79 | 0.82 | 0.75 | -0.01 | -0.01 | -0.01 | 0.838 | 0.468 | 111.54 | 6.9 |
| 24.0 | 0.53 | 0.42 | 0.40 | -0.02 | 0.01 | 0.02 | 0.70 | 0.73 | 0.74 | 0.02 | -0.02 | 0.01 | 0.808 | 0.448 | 108.98 | 6.9 |
| 24.5 | 0.51 | 0.44 | 0.42 | 0.01 | 0.02 | 0.00 | 0.75 | 0.67 | 0.65 | -0.01 | 0.01 | -0.01 | 0.802 | 0.430 | 106.84 | 6.6 |
| 25.0 | 0.49 | 0.45 | 0.46 | 0.00 | 0.03 | 0.03 | 0.66 | 0.62 | 0.61 | -0.01 | 0.01 | 0.01 | 0.792 | 0.398 | 100.96 | 6.0 |

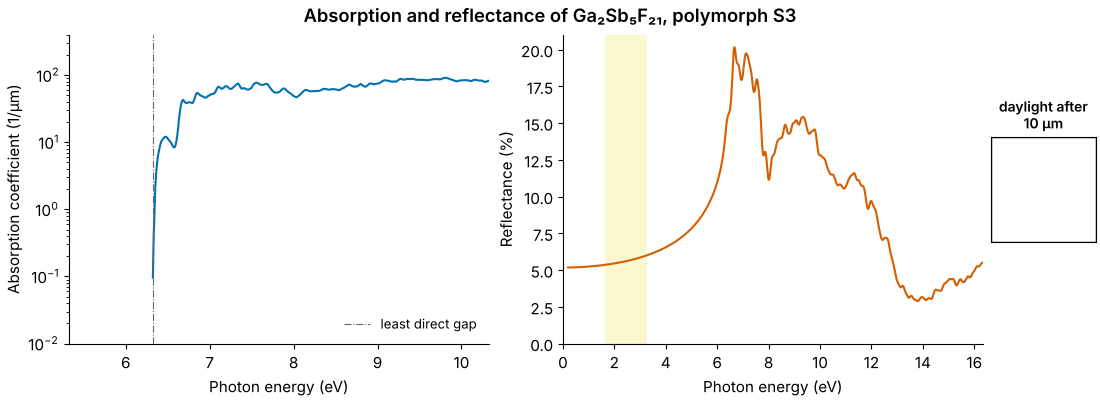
The absorption coefficient of the mean permittivity (left), and the reflectance face on as a mean over polarisations, smoothed by 0.05 eV (middle), moved up by 0.92 eV to HSE06's gap. Yellow marks the visible range. The square is the colour of daylight after 10 µm of the crystal, with no loss to reflection.

Daylight that has passed 10 µm of the crystal has the CIELAB coordinates L* 100, a* 0, b* 0, which is colourless. With no shift it has L* 100, a* 0, b* 0, which is colourless. Daylight and the eye are the CIE's standards, D65 and the observer of 1931.

These are the most prominent peaks of the mean ε₂ between bands below 16 eV, after smoothing by 0.1 eV. The shares are those of the transitions within 0.25 eV of each, by the shells on which they start and end.

| Energy (eV) | ε₂ | Largest shares |
| --- | --- | --- |
| 7.18 | 3.61 | F p → Sb p 32%, Sb s → Sb p 15% and F p → F p 12% |
| 9.12 | 2.77 | F p → Sb p 40%, F p → F p 18% and F p → Ga s 9% |


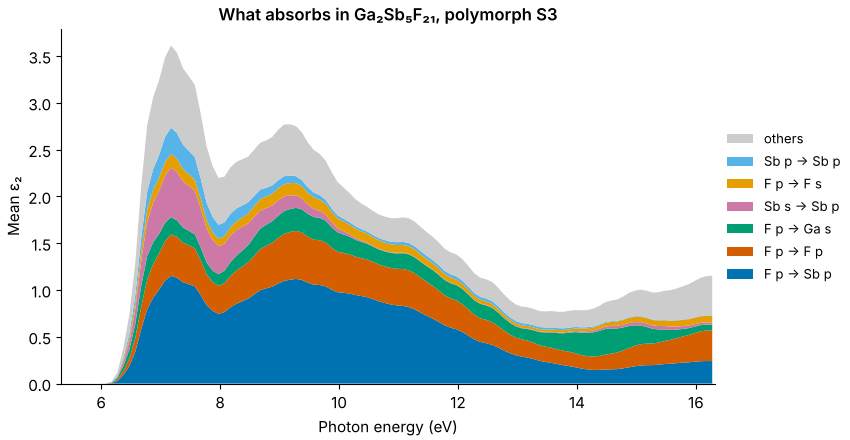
The mean ε₂, moved up by 0.92 eV to HSE06's gap, smoothed by 0.1 eV and split by the shells on which its transitions start and end. The shares are those at the coarser mesh's points, by the states' weights in the atoms' spheres.

#### Energy loss and films

A fast electron loses energy in proportion to −Im(1/ε), which peaks at a plasmon, where ε₁ passes through zero. A peak at which ε₁ stays far from zero comes from transitions between bands, and the main plasmon can lie above the range shown. Local fields, which are left out, move such peaks, and transitions above 30 eV count here only by their static part. The curve is highest near the end of its range, and isn't reliable there, since local fields can damp such a rise strongly and the calculated bands are running out.

A free-standing film of thickness d passes the share |(1 − r²) e^(iδ) / (1 − r² e^(2iδ))|² of the light, with r = (√ε − 1)/(√ε + 1) and δ = 2π √ε d/λ. The table gives it in %, for the mean permittivity.

| Wavelength (nm) | 50 nm | 200 nm | 1000 nm |
| --- | --- | --- | --- |
| 193 | 44.0 | 9.2 | 0.0 |
| 248 | 81.8 | 94.3 | 78.1 |
| 355 | 78.3 | 95.8 | 81.8 |
| 405 | 80.4 | 81.3 | 97.4 |
| 486 | 84.0 | 83.9 | 84.7 |
| 589 | 87.6 | 97.9 | 80.4 |
| 656 | 89.5 | 99.9 | 97.7 |
| 1064 | 95.4 | 82.5 | 100.0 |
| 1550 | 97.7 | 82.3 | 99.3 |
| 2500 | 99.1 | 89.4 | 88.4 |

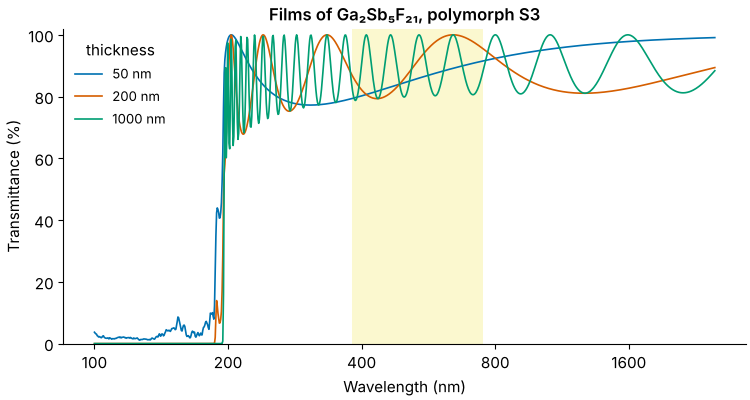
The transmittance of free-standing films of fine grains, with their interference fringes, moved up by 0.92 eV to HSE06's gap. Yellow marks the visible range.

#### Refractive index

Under the gap the principal indices are the roots of the tensor's eigenvalues, and the birefringence is the greatest less the least. The lattice's part, which lowers the index in the infrared, is left out.

| Wavelength (nm) | Least | Middle | Greatest | Mean | Birefringence |
| --- | --- | --- | --- | --- | --- |
| 248 | 1.706 | 1.804 | 1.821 | 1.777 | 0.115 |
| 355 | 1.613 | 1.677 | 1.689 | 1.659 | 0.076 |
| 405 | 1.597 | 1.657 | 1.668 | 1.641 | 0.071 |
| 486 | 1.583 | 1.638 | 1.649 | 1.623 | 0.066 |
| 589 | 1.573 | 1.626 | 1.636 | 1.612 | 0.063 |
| 656 | 1.569 | 1.621 | 1.631 | 1.607 | 0.062 |
| 1064 | 1.559 | 1.609 | 1.618 | 1.595 | 0.059 |
| 1550 | 1.556 | 1.605 | 1.614 | 1.592 | 0.058 |
| 2500 | 1.555 | 1.603 | 1.612 | 1.590 | 0.058 |
| 5000 | 1.554 | 1.602 | 1.611 | 1.589 | 0.057 |

The Abbe number is (n₅₈₉ − 1)/(n₄₈₆ − n₆₅₆) = 0.6115/0.01633 = 37. Infrared phonons and excitons, which are missing, would both lower it.

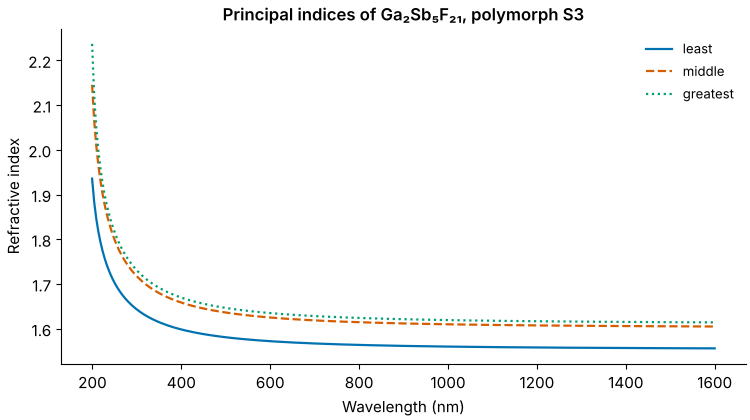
The three principal refractive indices where the crystal doesn't absorb by direct transitions, moved up by 0.92 eV to HSE06's gap. The lattice's part is left out.

Up to 4.74 eV the mean permittivity fits Sellmeier's form n² = 1.5743 + 0.9509 λ²/(λ² − 0.02452), with λ in µm, and misses by 3.5e-04 as a root mean square. From it come the group index, n − λ dn/dλ, and the dispersion of the group velocity, λ³/(2πc²) d²n/dλ². The lattice's part, which turns the dispersion negative in the infrared, is left out.

| Wavelength (nm) | Index | Group index | Dispersion (fs²/mm) |
| --- | --- | --- | --- |
| 355 | 1.660 | 1.832 | 417 |
| 405 | 1.641 | 1.761 | 312 |
| 486 | 1.623 | 1.699 | 223 |
| 589 | 1.612 | 1.660 | 165 |
| 656 | 1.607 | 1.645 | 142 |
| 1064 | 1.596 | 1.609 | 78 |
| 1550 | 1.592 | 1.598 | 52 |
| 2500 | 1.590 | 1.593 | 32 |

#### Excitons

The gap is indirect, so this is the exciton between the two band edges, and not the one that light makes directly. The band structure's run gave the edges' curvatures along x, y and z, as inverse masses in units of the free electron's: 0.346, 0.147, 0.210 for holes and 0.971, 0.735, 0.997 for electrons. Their means are 0.234 and 0.901, so the reduced mass is μ = 1/(0.234 + 0.901) = 0.881. With the electronic permittivity ε = 2.52, the hydrogen model binds an exciton by 13.606 eV × μ/ε² = 1880 meV, at a radius of 0.529 Å × ε/μ = 1.5 Å. That radius is under 8 Å, the least at which the model is trusted here, so the number only says that the exciton is tightly bound.

#### Error bars

Each value was found again from the coarser mesh's spectrum, and with the gap raised by its own error bar. Its error bar is the root of the sum of the two changes' squares. That covers the sampling of the Brillouin zone alone. The last column has each value with r²SCAN+rVV10's own gap, and so shows how much it hangs on the functional. Neither covers excitons, local fields or the lattice's motion.

|  | Finer mesh | Coarser mesh | Gap raised by its error bar | ± | With no shift |
| --- | --- | --- | --- | --- | --- |
| Mean electronic permittivity after the shift | 2.525 | 2.528 | 2.523 | 0.004 | 2.671 |
| Least principal permittivity | 2.414 | 2.415 | 2.412 | 0.002 | 2.541 |
| Greatest principal permittivity | 2.595 | 2.597 | 2.594 | 0.002 | 2.753 |
| Mean index at 589 nm | 1.6115 | 1.6126 | 1.6110 | 0.0012 | 1.6661 |
| Birefringence at 589 nm without local fields | 0.0631 | 0.0633 | 0.0630 | 0.0002 | 0.0740 |
| Abbe number | 37.4 | 37.4 | 37.5 | 0.1 | 28.1 |
| Energy at which absorption first reaches 1 per µm (eV) | 6.343 | 6.324 | 6.350 | 0.020 | 5.422 |
| Absorption 0.5 eV above the least direct gap (1/µm) | 45.72 | 30.18 | 45.93 | 15.54 | 39.15 |
| Absorption 1 eV above the least direct gap (1/µm) | 73.19 | 86.78 | 73.14 | 13.60 | 63.84 |
| Reflectance at 589 nm (%) | 5.49 | 5.50 | 5.48 | 0.02 | 6.25 |

The error bar of HSE06's gaps is the 0.0091 eV between its two meshes, and covers the mesh alone.

#### Limits

The least gap is 0.23 eV under the least direct one, and absorption between the two, which needs a phonon, is left out.

The shift rests on HSE06. Another hybrid can give another gap, which the error bars don't cover.

The exciton's radius is too small for the hydrogen model, so its binding is only a rough size.

Local fields differ between the axes, so they can change the birefringence by far more than its error bar here. A self-consistent response to a field includes them, and this spectrum doesn't.



Further known sources of error: the limited number of empty bands.

## Thermoelectric transport in Ga2Sb5F21 (S3)

The bands are VASP's, in r²SCAN, with a Hubbard U where the polymorph has one.

The values are those of state S3, which stands for the polymorph. The bands, and any rates of scattering, are those of the calculation of the carriers.

### From the bands alone

The Seebeck coefficient S is the mean entropy that a carrier takes with it, over its charge. It depends on how the time between collisions changes with energy, and not on its size, so with few carriers, all of one kind, the bands nearly settle it. Rigid bands are filled to each doping. Two simple models show how much it hangs on the scattering: one time for all carriers, and a rate in proportion to the density of states, as sound waves give. σ/τ is the conductivity for each second of that one time. A mean S is tr(σS)/tr σ, in which each direction counts by its conductivity, so off-diagonal terms can put it outside the three entries shown. The second model's rate can turn the sign of S, which is that model's doing and no prediction. Where heat excites about as many carriers as the doping gives, electrons and holes cancel in S, which then hangs on the gap and on the ratio of their times.

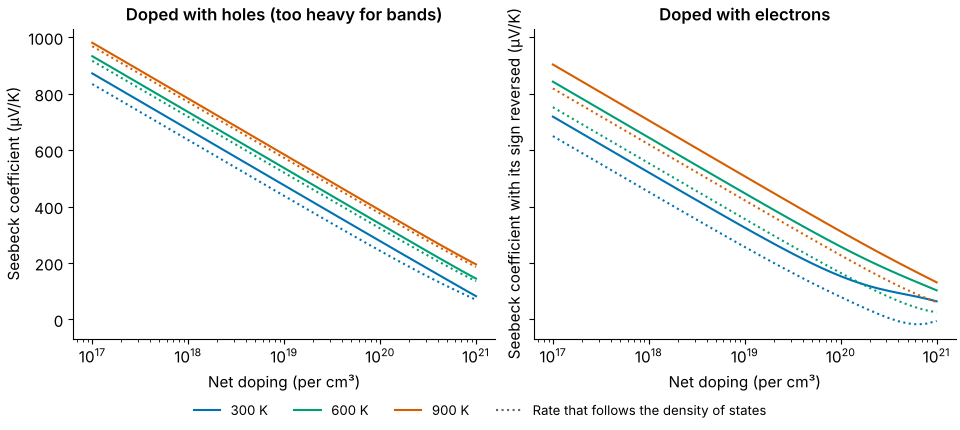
The Seebeck coefficient of Ga2Sb5F21 (S3) from its bands alone, for grains side by side. Solid lines give every carrier the same time between collisions, and dotted ones a rate of scattering in proportion to the density of states. Where the carriers are too heavy for bands, the values are only formal.

With holes, which are too heavy for band transport, so that these are formal values, BoltzTraP2's sums give the following, with S in μV/K:

| T (K) | Net doping per cm³ | Fermi level into the band (eV) | S xx | S yy | S zz | Mean S | Mean S in the second model | σ/τ (S/(m s)) |
| --- | --- | --- | --- | --- | --- | --- | --- | --- |
| 300 | 10¹⁷ | −0.213 | +885 | +864 | +836 | +872 | +834 | 3.18×10¹⁴ |
| 300 | 3×10¹⁷ | −0.185 | +791 | +770 | +742 | +778 | +740 | 9.54×10¹⁴ |
| 300 | 10¹⁸ | −0.154 | +687 | +666 | +638 | +674 | +636 | 3.18×10¹⁵ |
| 300 | 3×10¹⁸ | −0.125 | +592 | +572 | +543 | +579 | +542 | 9.53×10¹⁵ |
| 300 | 10¹⁹ | −0.094 | +488 | +468 | +440 | +476 | +438 | 3.17×10¹⁶ |
| 300 | 3×10¹⁹ | −0.065 | +394 | +374 | +345 | +381 | +344 | 9.43×10¹⁶ |
| 300 | 10²⁰ | −0.033 | +290 | +272 | +241 | +278 | +243 | 3.05×10¹⁷ |
| 300 | 3×10²⁰ | 0.000 | +195 | +184 | +147 | +184 | +156 | 8.47×10¹⁷ |
| 300 | 10²¹ | +0.046 | +86 | +118 | +46 | +82 | +70 | 2.16×10¹⁸ |
| 600 | 10¹⁷ | −0.478 | +932 | +967 | +924 | +933 | +917 | 1.91×10¹⁴ |
| 600 | 3×10¹⁷ | −0.421 | +837 | +873 | +830 | +839 | +822 | 5.73×10¹⁴ |
| 600 | 10¹⁸ | −0.359 | +733 | +770 | +727 | +735 | +718 | 1.91×10¹⁵ |
| 600 | 3×10¹⁸ | −0.302 | +639 | +675 | +632 | +641 | +624 | 5.73×10¹⁵ |
| 600 | 10¹⁹ | −0.240 | +535 | +572 | +528 | +537 | +520 | 1.91×10¹⁶ |
| 600 | 3×10¹⁹ | −0.183 | +440 | +477 | +434 | +442 | +426 | 5.69×10¹⁶ |
| 600 | 10²⁰ | −0.119 | +336 | +375 | +332 | +339 | +323 | 1.87×10¹⁷ |
| 600 | 3×10²⁰ | −0.059 | +241 | +284 | +240 | +245 | +231 | 5.34×10¹⁷ |
| 600 | 10²¹ | +0.017 | +136 | +189 | +154 | +145 | +135 | 1.52×10¹⁸ |
| 900 | 10¹⁷ | −0.757 | +972 | +1010 | +1006 | +981 | +968 | 1.45×10¹⁴ |
| 900 | 3×10¹⁷ | −0.672 | +877 | +916 | +913 | +887 | +874 | 4.35×10¹⁴ |
| 900 | 10¹⁸ | −0.579 | +774 | +812 | +809 | +783 | +771 | 1.45×10¹⁵ |
| 900 | 3×10¹⁸ | −0.493 | +679 | +718 | +715 | +688 | +676 | 4.35×10¹⁵ |
| 900 | 10¹⁹ | −0.400 | +575 | +614 | +611 | +585 | +573 | 1.45×10¹⁶ |
| 900 | 3×10¹⁹ | −0.314 | +481 | +520 | +517 | +490 | +478 | 4.34×10¹⁶ |
| 900 | 10²⁰ | −0.220 | +377 | +416 | +414 | +387 | +375 | 1.43×10¹⁷ |
| 900 | 3×10²⁰ | −0.131 | +283 | +323 | +324 | +293 | +283 | 4.17×10¹⁷ |
| 900 | 10²¹ | −0.024 | +183 | +221 | +235 | +195 | +186 | 1.27×10¹⁸ |

With four different tenths of the k-points left out of the fit, the mean S at 300 K and 10¹⁹ holes per cm³ is +475.8, +475.8, +475.1 and +475.4.

With electrons, BoltzTraP2's sums give the following, with S in μV/K:

| T (K) | Net doping per cm³ | Fermi level into the band (eV) | S xx | S yy | S zz | Mean S | Mean S in the second model | σ/τ (S/(m s)) |
| --- | --- | --- | --- | --- | --- | --- | --- | --- |
| 300 | 10¹⁷ | −0.151 | −727 | −709 | −717 | −719 | −650 | 2.16×10¹⁵ |
| 300 | 3×10¹⁷ | −0.122 | −633 | −615 | −623 | −624 | −555 | 6.49×10¹⁵ |
| 300 | 10¹⁸ | −0.091 | −529 | −511 | −519 | −521 | −452 | 2.16×10¹⁶ |
| 300 | 3×10¹⁸ | −0.062 | −435 | −417 | −425 | −427 | −358 | 6.47×10¹⁶ |
| 300 | 10¹⁹ | −0.030 | −334 | −316 | −323 | −325 | −257 | 2.14×10¹⁷ |
| 300 | 3×10¹⁹ | +0.003 | −247 | −227 | −234 | −237 | −169 | 6.28×10¹⁷ |
| 300 | 10²⁰ | +0.048 | −167 | −144 | −146 | −153 | −80 | 1.93×10¹⁸ |
| 300 | 3×10²⁰ | +0.100 | −120 | −102 | −84 | −103 | −8 | 4.68×10¹⁸ |
| 300 | 10²¹ | +0.167 | −69 | −82 | −41 | −64 | +5 | 1.03×10¹⁹ |
| 600 | 10¹⁷ | −0.378 | −855 | −848 | −825 | −843 | −752 | 1.41×10¹⁵ |
| 600 | 3×10¹⁷ | −0.321 | −761 | −754 | −730 | −748 | −657 | 4.23×10¹⁵ |
| 600 | 10¹⁸ | −0.259 | −657 | −650 | −626 | −645 | −554 | 1.41×10¹⁶ |
| 600 | 3×10¹⁸ | −0.202 | −562 | −556 | −532 | −550 | −459 | 4.22×10¹⁶ |
| 600 | 10¹⁹ | −0.139 | −459 | −453 | −429 | −447 | −356 | 1.40×10¹⁷ |
| 600 | 3×10¹⁹ | −0.081 | −367 | −361 | −336 | −355 | −263 | 4.13×10¹⁷ |
| 600 | 10²⁰ | −0.014 | −269 | −267 | −238 | −258 | −165 | 1.31×10¹⁸ |
| 600 | 3×10²⁰ | +0.054 | −188 | −193 | −156 | −179 | −84 | 3.46×10¹⁸ |
| 600 | 10²¹ | +0.145 | −103 | −126 | −82 | −103 | −25 | 8.73×10¹⁸ |
| 900 | 10¹⁷ | −0.638 | −908 | −920 | −883 | −904 | −819 | 9.92×10¹⁴ |
| 900 | 3×10¹⁷ | −0.553 | −814 | −826 | −789 | −809 | −724 | 2.97×10¹⁵ |
| 900 | 10¹⁸ | −0.459 | −710 | −722 | −685 | −705 | −620 | 9.91×10¹⁵ |
| 900 | 3×10¹⁸ | −0.374 | −615 | −628 | −590 | −611 | −526 | 2.97×10¹⁶ |
| 900 | 10¹⁹ | −0.280 | −512 | −525 | −487 | −507 | −422 | 9.87×10¹⁶ |
| 900 | 3×10¹⁹ | −0.194 | −418 | −431 | −393 | −413 | −328 | 2.94×10¹⁷ |
| 900 | 10²⁰ | −0.098 | −316 | −330 | −291 | −312 | −227 | 9.51×10¹⁷ |
| 900 | 3×10²⁰ | −0.005 | −225 | −243 | −203 | −223 | −140 | 2.65×10¹⁸ |
| 900 | 10²¹ | +0.113 | −128 | −155 | −113 | −132 | −61 | 7.24×10¹⁸ |

With four different tenths of the k-points left out of the fit, the mean S at 300 K and 10¹⁹ electrons per cm³ is −323.9, −324.8, −324.7 and −325.4.

### Limits

The error bar on a Seebeck coefficient from the bands alone is its largest change when a tenth of the k-points is left out of the fit. That covers the sampling alone, and not the functional or the model. Spin–orbit coupling is left out of S3, though heavy elements make up much of a band edge in the run that relaxed the cell, so that side's mass is uncertain. No power factor is given for holes. The holes' conductivity mass is over 3 electron masses, so they would go only about an atomic spacing between collisions, and band transport doesn't describe them. No power factor is given for electrons. It would need the static permittivity and the elastic constants of this cell from DFT. The holes are so heavy that they may hop, and the Seebeck coefficient of a band then doesn't apply. The bands are taken as rigid, and as they are at 0 K. Whether the crystal can be doped so far, or survives these temperatures, isn't decided here.
